# Simulated properties of V3Sn5ClO12, polymorph F1 (part 2 of 2)

The nominal charges in V3Sn5ClO12 are V +5, Sn +2, Cl -1 and O -2. A structure search gave the polymorphs and their orderings their names. “The learned potential” is the interatomic potential of that search. PET-MAD and PET-OMat are open learned potentials, and are named wherever they're used. Our DFT code, like VASP, is a plane-wave DFT code. These logs supplement a report on the compound, whose other calculations supply the inputs that aren't derived here.

F1-1, one ordering of polymorph F1, as partly relaxed in r²SCAN+rVV10 with no U, in fractional coordinates:
Cm; a 14.231, b 9.327, c 13.243, α 90.0, β 110.9, γ 90.0
V 2a 0.154 0.000 0.313
V 2a 0.427 0.000 0.140
V 2a 0.403 0.000 0.697
V 2a 0.725 0.000 0.094
V 4b 0.220 0.163 0.561
V 4b 0.426 0.665 0.137
V 2a 0.987 0.000 0.938
Sn 4b 0.222 0.833 0.098
Sn 4b 0.739 0.165 0.840
Sn 2a 0.709 0.000 0.561
Sn 4b 0.494 0.830 0.933
Sn 4b 0.404 0.835 0.382
Sn 4b 0.651 0.171 0.303
Sn 2a 0.904 0.000 0.378
Sn 4b 0.422 0.668 0.680
Sn 2a 0.231 0.000 0.830
Cl 2a 0.563 0.000 0.615
Cl 4b 0.564 0.667 0.608
O 4b 0.488 0.836 0.775
O 4b 0.373 0.832 0.207
O 4b 0.249 0.838 0.343
O 4b 0.358 0.842 0.578
O 2a 0.283 0.000 0.034
O 2a 0.595 0.000 0.975
O 4b 0.460 0.834 0.069
O 2a 0.550 0.000 0.263
O 4b 0.395 0.661 0.882
O 4b 0.661 0.175 0.463
O 4b 0.771 0.168 0.672
O 2a 0.179 0.000 0.171
O 2a 0.986 0.000 0.778
O 2a 0.868 0.000 0.198
O 2a 0.749 0.000 0.351
O 2a 0.861 0.000 0.569
O 4b 0.780 0.166 0.030
O 4b 0.589 0.658 0.971
O 2a 0.964 0.000 0.061
O 4b 0.554 0.657 0.257
O 4b 0.679 0.159 0.162
O 2a 0.392 0.000 0.863
O 2a 0.167 0.000 0.453
O 2a 0.257 0.000 0.667
V has 6 Cl/O at 1.77–2.51 Å; Sn has 2 to 6 Cl/O at 2.02–2.53 Å.
By those neighbours, the V polyhedra share corners and edges with one another and form chains; the Sn polyhedra share corners and edges with one another and form a three-dimensional network. All the bonds between cations and anions together form a three-dimensional network.

A calculation below may use another cell or other axes, or relax the structure again.

## Molecular dynamics of V3Sn5ClO12, polymorph F1

Classical molecular dynamics in a learned interatomic potential, by velocity Verlet with stochastic rescaling of the velocities and of the cell, which sample the constant-temperature, constant-pressure ensemble. It asks whether the structure survives heat, where it melts, and how its atoms move. The nuclei are classical, which overstates the heat capacity and the expansion of light or stiffly bound atoms near room temperature, and understates their motion. The potential has no explicit electrons or spins. The runs last tens of picoseconds in small boxes, so surviving them shows that nothing happens quickly, and says nothing of slow decomposition.

Polymorph F1 has several orderings. Only F1-1 was run, and it stands for orderings that have 93% of the weight at 300 K. No run is long enough for the orderings to come to equilibrium, so each keeps the one that it began with unless atoms are seen to move.

### The box

Relaxed again in the learned potential, the cell has 63 atoms, with a = 8.475, b = 8.499 and c = 13.188 Å, α = 72.7°, β = 72.8° and γ = 66.4°. Its volume is 12.918 Å³ per atom, 0.9% less than in r²SCAN+rVV10. This is the smallest cell with its shortest edges, and all directions below refer to it.

| Atom | Element | x | y | z |
| --- | --- | --- | --- | --- |
| 1 | O | 0.3443 | 0.6782 | 0.7754 |
| 2 | O | 0.4593 | 0.7979 | 0.2084 |
| 3 | O | 0.5868 | 0.9134 | 0.3439 |
| 4 | O | 0.4816 | 0.8011 | 0.5784 |
| 5 | O | 0.7184 | 0.7185 | 0.0334 |
| 6 | O | 0.4053 | 0.4074 | 0.9724 |
| 7 | O | 0.3725 | 0.7058 | 0.0681 |
| 8 | O | 0.4483 | 0.4481 | 0.2649 |
| 9 | O | 0.2655 | 0.9431 | 0.8812 |
| 10 | O | 0.5115 | 0.1659 | 0.4626 |
| 11 | O | 0.3959 | 0.0620 | 0.6721 |
| 12 | O | 0.8196 | 0.8205 | 0.1714 |
| 13 | O | 0.0134 | 0.0149 | 0.7777 |
| 14 | O | 0.1304 | 0.1306 | 0.1990 |
| 15 | O | 0.2483 | 0.2500 | 0.3495 |
| 16 | O | 0.1371 | 0.1392 | 0.5696 |
| 17 | O | 0.3880 | 0.0501 | 0.0287 |
| 18 | O | 0.0679 | 0.7536 | 0.9698 |
| 19 | O | 0.0335 | 0.0350 | 0.0588 |
| 20 | O | 0.1016 | 0.7880 | 0.2588 |
| 21 | O | 0.9431 | 0.2658 | 0.8808 |
| 22 | O | 0.1652 | 0.5120 | 0.4628 |
| 23 | O | 0.0616 | 0.3966 | 0.6724 |
| 24 | O | 0.4803 | 0.1607 | 0.1617 |
| 25 | O | 0.6764 | 0.3460 | 0.7754 |
| 26 | O | 0.7950 | 0.4615 | 0.2077 |
| 27 | O | 0.9109 | 0.5887 | 0.3445 |
| 28 | O | 0.7997 | 0.4830 | 0.5786 |
| 29 | O | 0.0523 | 0.3879 | 0.0298 |
| 30 | O | 0.7517 | 0.0695 | 0.9698 |
| 31 | O | 0.7049 | 0.3705 | 0.0684 |
| 32 | O | 0.7872 | 0.1021 | 0.2587 |
| 33 | O | 0.6071 | 0.6075 | 0.8631 |
| 34 | O | 0.8357 | 0.8364 | 0.4518 |
| 35 | O | 0.7419 | 0.7425 | 0.6676 |
| 36 | O | 0.1607 | 0.4855 | 0.1615 |
| 37 | Cl | 0.4343 | 0.4353 | 0.6155 |
| 38 | Cl | 0.1020 | 0.7702 | 0.6080 |
| 39 | Cl | 0.7691 | 0.1029 | 0.6080 |
| 40 | V | 0.8453 | 0.8466 | 0.3139 |
| 41 | V | 0.5721 | 0.5757 | 0.1397 |
| 42 | V | 0.5938 | 0.5953 | 0.6962 |
| 43 | V | 0.2748 | 0.2744 | 0.0935 |
| 44 | V | 0.9446 | 0.6161 | 0.5613 |
| 45 | V | 0.2412 | 0.9066 | 0.1376 |
| 46 | V | 0.0110 | 0.0119 | 0.9389 |
| 47 | V | 0.6153 | 0.9453 | 0.5613 |
| 48 | V | 0.9047 | 0.2429 | 0.1368 |
| 49 | Sn | 0.6109 | 0.9447 | 0.0979 |
| 50 | Sn | 0.4242 | 0.0935 | 0.8441 |
| 51 | Sn | 0.2894 | 0.2897 | 0.5618 |
| 52 | Sn | 0.3351 | 0.6750 | 0.9327 |
| 53 | Sn | 0.4306 | 0.7632 | 0.3822 |
| 54 | Sn | 0.0948 | 0.4237 | 0.8419 |
| 55 | Sn | 0.5181 | 0.1793 | 0.3025 |
| 56 | Sn | 0.0948 | 0.0976 | 0.3750 |
| 57 | Sn | 0.2461 | 0.9113 | 0.6799 |
| 58 | Sn | 0.9449 | 0.6116 | 0.0983 |
| 59 | Sn | 0.7677 | 0.7672 | 0.8276 |
| 60 | Sn | 0.1777 | 0.5193 | 0.3027 |
| 61 | Sn | 0.6742 | 0.3361 | 0.9325 |
| 62 | Sn | 0.7603 | 0.4333 | 0.3819 |
| 63 | Sn | 0.9095 | 0.2476 | 0.6800 |

It was repeated 2×2×1 times, which gives 252 atoms and a box 12.3 Å wide at its narrowest. The time step was 2 fs, set by the lightest atom.

### Heating until it flows

Three independent runs began at 100 K and were heated at 20 K/ps at zero pressure, with the cell free to change size and shape. The first run's table has every element. Each row is a mean over 2 ps. An element's order is the projection of its 20 strongest Bragg amplitudes on those of the crystal at rest, Re Σ F(hkl) F₀(hkl)* / Σ |F₀(hkl)|². Vibration lowers it gently, and melting takes it to 0. Its move is the mean squared shift, in Å², of its atoms' mean positions since two rows before. The order counts as lost from where its mean over the atoms stays under 0.25, which sliding layers or turning groups can bring about too. The box flows from where every element's move stays over 1.5 Å².

| T (K) | Enthalpy (meV/atom) | V (Å³/atom) | O order | Cl order | V order | Sn order | Mean order | O move | Cl move | V move | Sn move |
| --- | --- | --- | --- | --- | --- | --- | --- | --- | --- | --- | --- |
| 120 | 0.0 | 12.959 | 0.99 | 0.99 | 1.00 | 0.99 | 0.99 | 0.00 | 0.00 | 0.00 | 0.00 |
| 160 | 10.7 | 12.973 | 0.99 | 0.99 | 1.00 | 0.99 | 0.99 | 0.00 | 0.00 | 0.00 | 0.00 |
| 200 | 21.8 | 12.991 | 0.99 | 0.99 | 0.99 | 0.99 | 0.99 | 0.00 | 0.00 | 0.00 | 0.00 |
| 240 | 31.1 | 12.978 | 0.99 | 0.98 | 0.99 | 0.99 | 0.99 | 0.00 | 0.00 | 0.00 | 0.00 |
| 280 | 44.0 | 12.966 | 0.98 | 0.99 | 0.99 | 0.98 | 0.98 | 0.00 | 0.00 | 0.00 | 0.00 |
| 320 | 51.3 | 12.998 | 0.98 | 0.99 | 0.99 | 0.98 | 0.98 | 0.00 | 0.00 | 0.00 | 0.00 |
| 360 | 61.3 | 13.053 | 0.98 | 0.98 | 0.99 | 0.97 | 0.98 | 0.00 | 0.00 | 0.00 | 0.00 |
| 400 | 73.5 | 13.022 | 0.98 | 0.98 | 0.99 | 0.97 | 0.98 | 0.00 | 0.00 | 0.00 | 0.00 |
| 440 | 86.2 | 13.022 | 0.97 | 0.97 | 0.98 | 0.97 | 0.97 | 0.00 | 0.00 | 0.00 | 0.00 |
| 480 | 98.2 | 13.086 | 0.97 | 0.97 | 0.98 | 0.97 | 0.97 | 0.00 | 0.00 | 0.00 | 0.00 |
| 520 | 106.2 | 13.056 | 0.96 | 0.98 | 0.98 | 0.96 | 0.97 | 0.00 | 0.00 | 0.00 | 0.00 |
| 560 | 113.3 | 13.122 | 0.96 | 0.97 | 0.98 | 0.96 | 0.97 | 0.00 | 0.00 | 0.00 | 0.00 |
| 600 | 130.5 | 13.136 | 0.96 | 0.96 | 0.97 | 0.95 | 0.96 | 0.00 | 0.00 | 0.00 | 0.00 |
| 640 | 141.3 | 13.171 | 0.96 | 0.97 | 0.98 | 0.95 | 0.96 | 0.00 | 0.00 | 0.00 | 0.00 |
| 680 | 150.0 | 13.190 | 0.96 | 0.96 | 0.98 | 0.94 | 0.96 | 0.00 | 0.00 | 0.00 | 0.00 |
| 720 | 163.5 | 13.166 | 0.95 | 0.97 | 0.97 | 0.96 | 0.95 | 0.00 | 0.00 | 0.00 | 0.00 |
| 760 | 185.3 | 13.221 | 0.94 | 0.96 | 0.97 | 0.95 | 0.95 | 0.00 | 0.00 | 0.00 | 0.00 |
| 800 | 186.6 | 13.214 | 0.95 | 0.96 | 0.96 | 0.94 | 0.95 | 0.00 | 0.00 | 0.00 | 0.00 |
| 840 | 196.6 | 13.163 | 0.94 | 0.96 | 0.96 | 0.93 | 0.94 | 0.00 | 0.00 | 0.00 | 0.00 |
| 880 | 204.7 | 13.191 | 0.94 | 0.96 | 0.96 | 0.94 | 0.94 | 0.00 | 0.00 | 0.00 | 0.00 |
| 920 | 224.5 | 13.213 | 0.93 | 0.95 | 0.96 | 0.93 | 0.94 | 0.00 | 0.00 | 0.00 | 0.00 |
| 960 | 224.4 | 13.217 | 0.93 | 0.94 | 0.96 | 0.91 | 0.93 | 0.00 | 0.00 | 0.00 | 0.00 |
| 1000 | 239.0 | 13.278 | 0.92 | 0.95 | 0.95 | 0.91 | 0.92 | 0.00 | 0.00 | 0.00 | 0.00 |
| 1040 | 251.2 | 13.298 | 0.92 | 0.96 | 0.95 | 0.92 | 0.93 | 0.00 | 0.00 | 0.00 | 0.00 |
| 1080 | 254.7 | 13.230 | 0.92 | 0.95 | 0.95 | 0.93 | 0.93 | 0.00 | 0.00 | 0.00 | 0.00 |
| 1120 | 272.1 | 13.411 | 0.92 | 0.95 | 0.95 | 0.92 | 0.92 | 0.00 | 0.00 | 0.00 | 0.00 |
| 1160 | 295.9 | 13.396 | 0.91 | 0.95 | 0.94 | 0.90 | 0.92 | 0.00 | 0.00 | 0.00 | 0.00 |
| 1200 | 292.9 | 13.388 | 0.91 | 0.93 | 0.95 | 0.90 | 0.91 | 0.00 | 0.00 | 0.01 | 0.00 |
| 1240 | 300.2 | 13.289 | 0.91 | 0.94 | 0.94 | 0.90 | 0.91 | 0.00 | 0.00 | 0.00 | 0.00 |
| 1280 | 313.4 | 13.368 | 0.90 | 0.94 | 0.95 | 0.90 | 0.91 | 0.00 | 0.00 | 0.00 | 0.00 |
| 1320 | 328.0 | 13.419 | 0.89 | 0.91 | 0.93 | 0.87 | 0.89 | 0.00 | 0.00 | 0.00 | 0.00 |
| 1360 | 343.1 | 13.447 | 0.90 | 0.93 | 0.94 | 0.89 | 0.90 | 0.00 | 0.00 | 0.01 | 0.00 |
| 1400 | 364.2 | 13.491 | 0.88 | 0.91 | 0.92 | 0.89 | 0.89 | 0.00 | 0.01 | 0.01 | 0.01 |
| 1440 | 370.3 | 13.489 | 0.88 | 0.85 | 0.92 | 0.85 | 0.88 | 0.01 | 0.41 | 0.01 | 0.02 |
| 1480 | 373.6 | 13.498 | 0.88 | 0.85 | 0.93 | 0.86 | 0.88 | 0.00 | 0.28 | 0.01 | 0.01 |
| 1520 | 393.1 | 13.565 | 0.87 | 0.87 | 0.93 | 0.87 | 0.88 | 0.00 | 0.15 | 0.01 | 0.01 |
| 1560 | 397.4 | 13.575 | 0.88 | 0.90 | 0.93 | 0.89 | 0.89 | 0.01 | 0.38 | 0.01 | 0.02 |
| 1600 | 403.8 | 13.584 | 0.87 | 0.90 | 0.92 | 0.86 | 0.88 | 0.00 | 0.07 | 0.00 | 0.01 |
| 1640 | 423.1 | 13.534 | 0.87 | 0.91 | 0.92 | 0.87 | 0.88 | 0.01 | 0.01 | 0.01 | 0.01 |
| 1680 | 445.1 | 13.624 | 0.86 | 0.91 | 0.92 | 0.86 | 0.87 | 0.01 | 0.01 | 0.01 | 0.01 |
| 1720 | 455.0 | 13.772 | 0.84 | 0.92 | 0.91 | 0.85 | 0.86 | 0.00 | 0.00 | 0.01 | 0.01 |
| 1760 | 463.6 | 13.759 | 0.85 | 0.90 | 0.91 | 0.83 | 0.86 | 0.01 | 0.01 | 0.01 | 0.02 |
| 1800 | 468.7 | 13.610 | 0.85 | 0.92 | 0.90 | 0.85 | 0.86 | 0.01 | 0.01 | 0.01 | 0.01 |
| 1840 | 498.7 | 13.790 | 0.84 | 0.87 | 0.90 | 0.80 | 0.84 | 0.01 | 0.03 | 0.01 | 0.02 |
| 1880 | 525.4 | 14.093 | 0.79 | 0.72 | 0.87 | 0.68 | 0.77 | 0.03 | 0.67 | 0.03 | 0.61 |
| 1920 | 594.7 | 14.534 | 0.65 | 0.58 | 0.79 | 0.55 | 0.64 | 0.19 | 1.24 | 0.10 | 1.39 |
| 1960 | 638.3 | 16.128 | 0.33 | 0.28 | 0.48 | 0.28 | 0.34 | 1.57 | 4.75 | 0.75 | 2.59 |
| 2000 | 697.7 | 18.843 | 0.06 | 0.12 | 0.14 | 0.05 | 0.07 | 5.19 | 12.13 | 2.90 | 5.71 |
| 2040 | 708.1 | 20.178 | 0.00 | 0.05 | 0.01 | -0.01 | 0.00 | 11.20 | 15.24 | 7.24 | 11.28 |
| 2080 | 732.3 | 20.199 | 0.01 | -0.04 | 0.05 | -0.03 | 0.00 | 15.54 | 27.86 | 11.74 | 16.15 |
| 2120 | 752.2 | 20.952 | 0.01 | -0.01 | 0.02 | -0.01 | 0.01 | 16.67 | 38.02 | 14.09 | 17.95 |
| 2160 | 766.5 | 20.952 | 0.03 | 0.00 | -0.01 | 0.01 | 0.02 | 18.88 | 18.16 | 13.67 | 22.43 |

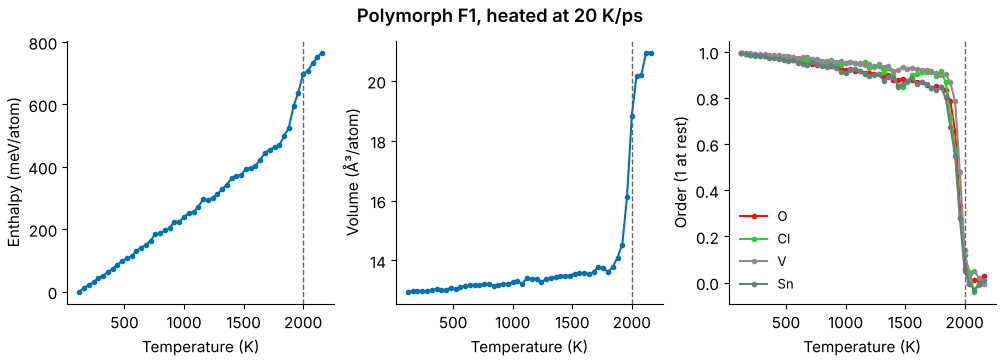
The enthalpy (from the first point), volume and each element's order as polymorph F1 is heated at 20 K/ps in the learned potential. The dashed line, at 2000 K, is where the order's mean over the atoms falls under 0.25 for good.

Heated at 20 K/ps, the crystal lost its order at about 2000 K and flowed from there. A perfect crystal with no surface superheats at this rate, so it would melt below where it flowed.

Another run, with the order's mean over the atoms, and the least move among the elements:

| T (K) | Enthalpy (meV/atom) | V (Å³/atom) | Mean order | Move |
| --- | --- | --- | --- | --- |
| 120 | 0.0 | 12.945 | 0.99 | 0.00 |
| 160 | 11.4 | 12.951 | 0.99 | 0.00 |
| 200 | 21.8 | 12.965 | 0.99 | 0.00 |
| 240 | 30.3 | 12.983 | 0.99 | 0.00 |
| 280 | 43.5 | 12.962 | 0.98 | 0.00 |
| 320 | 52.4 | 13.025 | 0.98 | 0.00 |
| 360 | 61.8 | 13.029 | 0.98 | 0.00 |
| 400 | 78.2 | 13.021 | 0.97 | 0.00 |
| 440 | 87.9 | 13.057 | 0.97 | 0.00 |
| 480 | 95.6 | 13.062 | 0.97 | 0.00 |
| 520 | 106.2 | 13.067 | 0.97 | 0.00 |
| 560 | 116.2 | 13.111 | 0.96 | 0.00 |
| 600 | 130.4 | 13.122 | 0.96 | 0.00 |
| 640 | 142.3 | 13.122 | 0.96 | 0.00 |
| 680 | 155.7 | 13.177 | 0.95 | 0.00 |
| 720 | 163.5 | 13.149 | 0.95 | 0.00 |
| 760 | 180.5 | 13.187 | 0.94 | 0.00 |
| 800 | 189.0 | 13.208 | 0.94 | 0.00 |
| 840 | 199.0 | 13.248 | 0.94 | 0.00 |
| 880 | 210.0 | 13.277 | 0.94 | 0.00 |
| 920 | 223.4 | 13.326 | 0.93 | 0.00 |
| 960 | 231.1 | 13.304 | 0.93 | 0.00 |
| 1000 | 235.4 | 13.280 | 0.93 | 0.00 |
| 1040 | 260.5 | 13.362 | 0.92 | 0.00 |
| 1080 | 256.5 | 13.238 | 0.93 | 0.00 |
| 1120 | 281.9 | 13.334 | 0.92 | 0.00 |
| 1160 | 282.3 | 13.324 | 0.91 | 0.00 |
| 1200 | 282.9 | 13.302 | 0.91 | 0.00 |
| 1240 | 296.4 | 13.339 | 0.91 | 0.00 |
| 1280 | 320.7 | 13.436 | 0.91 | 0.00 |
| 1320 | 328.1 | 13.394 | 0.90 | 0.00 |
| 1360 | 331.7 | 13.563 | 0.89 | 0.01 |
| 1400 | 353.4 | 13.476 | 0.90 | 0.00 |
| 1440 | 374.2 | 13.467 | 0.89 | 0.00 |
| 1480 | 367.5 | 13.485 | 0.89 | 0.00 |
| 1520 | 392.8 | 13.502 | 0.89 | 0.00 |
| 1560 | 395.5 | 13.501 | 0.89 | 0.00 |
| 1600 | 423.1 | 13.533 | 0.87 | 0.00 |
| 1640 | 429.8 | 13.674 | 0.87 | 0.00 |
| 1680 | 444.8 | 13.688 | 0.86 | 0.00 |
| 1720 | 462.0 | 13.705 | 0.86 | 0.01 |
| 1760 | 447.2 | 13.607 | 0.86 | 0.01 |
| 1800 | 486.9 | 13.846 | 0.83 | 0.01 |
| 1840 | 497.5 | 13.925 | 0.80 | 0.02 |
| 1880 | 514.6 | 14.292 | 0.74 | 0.06 |
| 1920 | 589.2 | 15.135 | 0.55 | 0.16 |
| 1960 | 662.6 | 16.628 | 0.26 | 1.02 |
| 2000 | 688.0 | 18.724 | 0.02 | 4.89 |
| 2040 | 719.8 | 20.313 | 0.03 | 10.01 |
| 2080 | 744.4 | 20.983 | -0.01 | 9.03 |
| 2120 | 751.0 | 21.211 | -0.01 | 10.04 |
| 2160 | 758.5 | 21.793 | 0.00 | 12.70 |

Another run, with the order's mean over the atoms, and the least move among the elements:

| T (K) | Enthalpy (meV/atom) | V (Å³/atom) | Mean order | Move |
| --- | --- | --- | --- | --- |
| 120 | 0.0 | 12.944 | 0.99 | 0.00 |
| 160 | 10.0 | 12.958 | 0.99 | 0.00 |
| 200 | 20.8 | 12.975 | 0.99 | 0.00 |
| 240 | 34.5 | 12.997 | 0.99 | 0.00 |
| 280 | 41.5 | 13.009 | 0.98 | 0.00 |
| 320 | 53.3 | 12.994 | 0.98 | 0.00 |
| 360 | 62.9 | 13.052 | 0.98 | 0.00 |
| 400 | 71.6 | 13.025 | 0.98 | 0.00 |
| 440 | 86.2 | 13.057 | 0.97 | 0.00 |
| 480 | 92.0 | 13.026 | 0.97 | 0.00 |
| 520 | 110.3 | 13.046 | 0.97 | 0.00 |
| 560 | 114.8 | 13.071 | 0.96 | 0.00 |
| 600 | 125.4 | 13.098 | 0.96 | 0.00 |
| 640 | 131.7 | 13.129 | 0.96 | 0.00 |
| 680 | 147.6 | 13.138 | 0.96 | 0.00 |
| 720 | 155.6 | 13.142 | 0.95 | 0.00 |
| 760 | 167.9 | 13.165 | 0.95 | 0.00 |
| 800 | 177.0 | 13.213 | 0.95 | 0.00 |
| 840 | 204.1 | 13.190 | 0.94 | 0.00 |
| 880 | 204.5 | 13.225 | 0.94 | 0.00 |
| 920 | 213.8 | 13.197 | 0.93 | 0.00 |
| 960 | 223.3 | 13.275 | 0.93 | 0.00 |
| 1000 | 236.0 | 13.298 | 0.93 | 0.00 |
| 1040 | 253.8 | 13.342 | 0.93 | 0.00 |
| 1080 | 267.8 | 13.359 | 0.92 | 0.00 |
| 1120 | 278.5 | 13.384 | 0.92 | 0.00 |
| 1160 | 297.5 | 13.382 | 0.91 | 0.00 |
| 1200 | 294.1 | 13.356 | 0.91 | 0.00 |
| 1240 | 302.2 | 13.391 | 0.91 | 0.00 |
| 1280 | 306.1 | 13.281 | 0.91 | 0.00 |
| 1320 | 326.1 | 13.402 | 0.90 | 0.00 |
| 1360 | 336.3 | 13.470 | 0.90 | 0.00 |
| 1400 | 367.5 | 13.611 | 0.89 | 0.00 |
| 1440 | 367.4 | 13.433 | 0.89 | 0.00 |
| 1480 | 384.0 | 13.555 | 0.89 | 0.00 |
| 1520 | 390.8 | 13.661 | 0.88 | 0.00 |
| 1560 | 403.0 | 13.594 | 0.87 | 0.00 |
| 1600 | 409.2 | 13.567 | 0.88 | 0.00 |
| 1640 | 422.4 | 13.615 | 0.87 | 0.00 |
| 1680 | 429.0 | 13.582 | 0.87 | 0.00 |
| 1720 | 454.3 | 13.634 | 0.85 | 0.01 |
| 1760 | 476.8 | 13.647 | 0.84 | 0.01 |
| 1800 | 490.8 | 13.815 | 0.83 | 0.01 |
| 1840 | 500.2 | 13.927 | 0.82 | 0.02 |
| 1880 | 525.9 | 14.104 | 0.77 | 0.02 |
| 1920 | 567.9 | 14.294 | 0.72 | 0.03 |
| 1960 | 578.6 | 14.557 | 0.62 | 0.14 |
| 2000 | 607.9 | 15.744 | 0.45 | 0.40 |
| 2040 | 676.0 | 17.237 | 0.21 | 1.91 |
| 2080 | 722.8 | 19.089 | 0.04 | 5.02 |
| 2120 | 748.0 | 20.467 | 0.00 | 8.89 |
| 2160 | 748.0 | 21.318 | -0.01 | 10.76 |
| 2200 | 794.5 | 21.322 | 0.00 | 10.99 |
| 2240 | 798.7 | 21.914 | -0.01 | 12.96 |

Read in the same way, the runs give:

| Run | Order lost (K) | Flows (K) |
| --- | --- | --- |
| 1 | 2000 | 2000 |
| 2 | 2000 | 2000 |
| 3 | 2040 | 2040 |

Over 3 independent heating runs the order was lost at 2013 ± 20 K. That error is the runs' scatter, and leaves out the potential's own. It is the standard error of the mean, or half the step between rows if that is larger.

### The crystal beside its own melt

A second copy of the box was melted, and cooled to 1400 K. That melt and the crystal were each followed there for 8 ps at zero pressure. The enthalpy is from the crystal at rest. Errors are from five blocks, and are doubled, since blocks so short are correlated.

|  | Enthalpy (meV/atom) | V (Å³/atom) |
| --- | --- | --- |
| Crystal | 385.9 ± 2.4 | 13.513 ± 0.052 |
| Melt | 549.1 ± 5.7 | 20.213 ± 0.404 |

So the heat of melting at that temperature is 549.1 − 385.9 = 163 ± 6 meV per atom, and the volume changes by 20.213/13.513 − 1 = 50%. A melt that is thick at that temperature may not have had time to settle, which those errors leave out.

A surface takes away the barrier to melting, so such a melt was stacked on a slab of the crystal 25.0 Å thick, cut across the c axis where that leaves the least dipole. That gave 756 atoms, 44.7 Å long, with two interfaces of 272 Å². Copies settled for 4 ps at each temperature and then ran for 40 ps at zero pressure. Melting takes up heat and freezing gives it out, so the enthalpy shows which side grows. The table has it in meV per atom, from the mean of each run's first three values.

| Time (ps) | 1120 K | 1260 K | 1400 K | 1540 K | 1680 K | 1820 K |
| --- | --- | --- | --- | --- | --- | --- |
| 1 | 4.9 | -5.3 | -0.5 | 1.9 | -4.3 | -11.0 |
| 3 | 0.9 | -0.6 | 5.5 | -6.1 | 0.3 | 11.3 |
| 5 | -5.8 | 5.9 | -5.1 | 4.2 | 4.0 | -0.3 |
| 7 | -1.5 | -0.2 | 0.9 | 5.6 | 20.2 | 17.9 |
| 9 | -9.5 | -4.6 | -4.8 | 2.4 | 17.5 | 30.2 |
| 11 | -8.8 | 10.6 | -3.4 | 9.5 | 25.5 | 14.2 |
| 13 | -8.8 | 4.5 | -2.6 | 21.8 | 33.1 | 27.8 |
| 15 | -15.8 | -6.2 | -3.1 | 7.9 | 38.3 | 20.6 |
| 17 | -12.0 | -8.1 | -3.7 | 25.4 | 37.7 | 33.2 |
| 19 | -8.1 | 4.8 | 0.9 | 36.2 | 43.8 | 36.9 |
| 21 | -9.0 | 10.8 | 2.5 | 42.7 | 39.5 | 41.7 |
| 23 | -10.7 | -0.9 | 0.2 | 44.8 | 36.3 | 41.8 |
| 25 | -17.0 | 14.4 | 1.4 | 35.8 | 37.6 | 30.9 |
| 27 | -21.6 | 3.7 | -4.9 | 28.0 | 50.3 | 23.0 |
| 29 | -19.6 | 13.8 | 0.1 | 34.3 | 50.9 | 32.7 |
| 31 | -22.6 | 14.6 | -3.9 | 32.1 | 49.6 | 30.3 |
| 33 | -20.3 | 3.9 | 3.2 | 40.4 | 51.9 | 34.8 |
| 35 | -24.9 | 6.0 | -2.7 | 41.1 | 46.7 | 37.8 |
| 37 | -24.1 | 2.1 | -6.8 | 47.4 | 41.8 | 25.8 |
| 39 | -24.3 | 2.2 | 2.5 | 47.5 | 45.7 | 27.8 |

The mean of the last three values, over the heat of melting of 163 meV per atom, is the run's rise, which is about the share of the box that melted between those times. It misses what melted sooner, so it can be small in a hot run whose slab has gone. Its error is from the scatter between successive values, taken 1.6 times since they are correlated. The table also gives the share of each element's atoms in the slab that ended within 1.5 Å of where they began, and the share of the melt's atoms within 0.7 Å of the crystal's lattice, carried on beyond its faces, at the start and at the end. A run melts if its rise is over 6% and over twice its error. If instead no element kept 30% of its places, its slab counts as gone, by melting while it settled, provided that a colder run melted. Otherwise it has only left its places, as sliding would do too. It grows if half the melt ends on the lattice, or if the enthalpy fell by 6% and the share on the lattice rose by 10 points, since a cold melt also gives out heat by relaxing.

| T (K) | Rise (%) | O kept (%) | Cl kept (%) | V kept (%) | Sn kept (%) | Melt on the lattice (%) | Verdict |
| --- | --- | --- | --- | --- | --- | --- | --- |
| 1120 | -15 ± 2 | 92 | 83 | 100 | 91 | 10 to 13 | steady |
| 1260 | 2 ± 5 | 81 | 54 | 93 | 80 | 8 to 5 | steady |
| 1400 | -1 ± 3 | 78 | 54 | 88 | 71 | 6 to 8 | steady |
| 1540 | 28 ± 5 | 35 | 4 | 33 | 23 | 3 to 5 | melts |
| 1680 | 27 ± 3 | 1 | 0 | 1 | 1 | 5 to 3 | melts |
| 1820 | 19 ± 6 | 0 | 0 | 0 | 0 | 4 to 6 | melts |

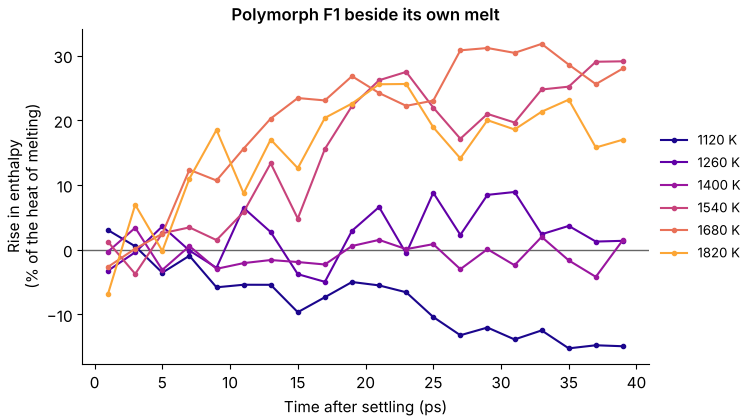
The enthalpy of a box of polymorph F1 and its melt against time, at 6 temperatures, from each run's start and as a share of the heat of melting. A rising line is melting, and a falling one is growth or a relaxing melt. A level line is a slab that neither melts nor grows, or one that has already gone.

Beside its own melt it melted from 1540 K, and at 1400 K did not clearly melt in 40 ps. It was never seen to grow, so the melting point may be well below 1540 K, and below runs in which the slab stood. A complex crystal grows far more slowly than it melts, and a slab this thin can melt a little below the bulk. This is melting to a liquid of the same composition, and a real sample may first split into other compounds, which takes longer than any of these runs.

### Runs at fixed temperatures

Independent runs began from the crystal at rest. Each settled for 10 ps and was measured for 20 ps at zero pressure, and then ran for 20 ps in its mean cell with a weak thermostat, so that the vibrations are undisturbed. The temperatures were chosen from the runs above. The enthalpy is measured from the crystal at rest, and errors are from five blocks.

| T set (K) | T found (K) | Enthalpy (meV/atom) | V (Å³/atom) | a (Å) | b (Å) | c (Å) | α (°) | β (°) | γ (°) |
| --- | --- | --- | --- | --- | --- | --- | --- | --- | --- |
| 300 | 297 | 77.8 ± 0.5 | 13.007 ± 0.005 | 8.505 ± 0.006 | 8.506 ± 0.005 | 13.218 ± 0.008 | 72.76 ± 0.07 | 72.83 ± 0.04 | 66.37 ± 0.01 |
| 575 | 572 | 152.8 ± 1.4 | 13.100 ± 0.010 | 8.544 ± 0.009 | 8.542 ± 0.006 | 13.210 ± 0.014 | 72.80 ± 0.07 | 72.79 ± 0.06 | 66.22 ± 0.06 |
| 850 | 850 | 229.7 ± 1.5 | 13.207 ± 0.008 | 8.565 ± 0.013 | 8.547 ± 0.006 | 13.256 ± 0.014 | 72.91 ± 0.07 | 72.94 ± 0.10 | 66.30 ± 0.05 |
| 1150 | 1137 | 310.7 ± 4.3 | 13.354 ± 0.009 | 8.607 ± 0.013 | 8.591 ± 0.010 | 13.331 ± 0.026 | 72.50 ± 0.11 | 72.37 ± 0.06 | 66.23 ± 0.12 |
| 1425 | 1419 | 394.5 ± 3.2 | 13.535 ± 0.018 | 8.636 ± 0.014 | 8.652 ± 0.015 | 13.377 ± 0.033 | 72.36 ± 0.11 | 72.46 ± 0.17 | 66.18 ± 0.10 |

A run that is still changing shows a drift. These are successive tenths of each measured stretch, as the enthalpy in meV per atom and V in Å³ per atom.

| Tenth | 300 K | 575 K | 850 K | 1150 K | 1425 K |
| --- | --- | --- | --- | --- | --- |
| 1 | 80.8, 13.016 | 147.4, 13.108 | 226.1, 13.218 | 325.3, 13.326 | 396.0, 13.589 |
| 2 | 76.5, 12.997 | 151.6, 13.120 | 236.7, 13.190 | 323.7, 13.340 | 400.1, 13.547 |
| 3 | 79.4, 13.015 | 148.8, 13.064 | 227.2, 13.193 | 319.0, 13.363 | 397.9, 13.514 |
| 4 | 75.8, 13.000 | 149.9, 13.071 | 230.5, 13.168 | 306.3, 13.363 | 384.2, 13.447 |
| 5 | 79.5, 12.993 | 154.5, 13.120 | 224.6, 13.220 | 309.3, 13.411 | 410.8, 13.612 |
| 6 | 78.8, 12.991 | 156.0, 13.126 | 230.3, 13.217 | 301.8, 13.349 | 390.3, 13.544 |
| 7 | 79.0, 13.001 | 153.7, 13.097 | 230.9, 13.209 | 301.4, 13.391 | 379.2, 13.566 |
| 8 | 75.4, 13.007 | 157.6, 13.083 | 221.5, 13.193 | 295.7, 13.277 | 387.8, 13.457 |
| 9 | 75.8, 13.032 | 157.9, 13.135 | 230.9, 13.217 | 308.4, 13.328 | 404.5, 13.491 |
| 10 | 77.2, 13.015 | 150.4, 13.079 | 238.2, 13.240 | 315.7, 13.388 | 393.7, 13.581 |

Straight lines were put through the runs at 300, 575 and 850 K. They take the two coldest runs, and further ones for as long as the framework stands, no element diffuses and the relaxed frame stays within 3 meV per atom of the coldest's (below). A line's slope is Σ (T − T̄) y / Σ (T − T̄)², where T is the temperature found and Σ (T − T̄)² = 152906 K². With y = ln V, the volume's expansion is 4.215/152906 = 28 ± 1 × 10⁻⁶/K. The same for a, b and c gives 13 ± 3, 9 ± 4 and 5 ± 4 × 10⁻⁶/K. With y the enthalpy in meV, the heat capacity is 41994/152906 = 0.2746 meV/K per atom, or 3.19 ± 0.03 k. The errors are from the blocks' errors, or from the points' scatter about the line where that is larger. These are means over that range with classical nuclei, and a classical harmonic crystal has exactly 3 k.

### Whether it survives

The last frame of each run was relaxed at 0 K, cell and all. A crystal that only vibrated returns to its starting energy, one that gathered defects ends above it, and an end below it is a lower structure or distortion that this box can hold. The framework counts as standing if the order's mean over the atoms is over 0.2 and some element's is over 0.3.

| T (K) | O order | Cl order | V order | Sn order | Mean order | Relaxed energy (meV/atom) | Relaxed V (Å³/atom) | Atoms off their sites |
| --- | --- | --- | --- | --- | --- | --- | --- | --- |
| 300 | 0.98 | 0.99 | 0.99 | 0.98 | 0.98 | 0.9 | 12.907 | 0 |
| 575 | 0.96 | 0.97 | 0.98 | 0.96 | 0.96 | 1.1 | 12.908 | 0 |
| 850 | 0.94 | 0.96 | 0.96 | 0.94 | 0.94 | 2.4 | 12.898 | 0 |
| 1150 | 0.91 | 0.95 | 0.94 | 0.91 | 0.92 | 5.3 | 12.909 | 0 |
| 1425 | 0.88 | 0.92 | 0.93 | 0.89 | 0.89 | 2.7 | 12.927 | 0 |

The framework stood for 50 ps at 300, 575, 850, 1150 and 1425 K. That from 1150 K ended 5.3 meV per atom above the starting structure, with every atom near a starting site, and 300, 575, 850 and 1425 K gave a higher state too. No element's own diffusion was resolved while the framework stood.

### Thermal motion

The atoms' paths were followed over the last 40 ps of each run.

The mean squared displacement of O, in Å²:

| Time (ps) | 300 K | 575 K | 850 K | 1150 K | 1425 K |
| --- | --- | --- | --- | --- | --- |
| 0.05 | 0.028 | 0.056 | 0.089 | 0.125 | 0.164 |
| 0.10 | 0.030 | 0.061 | 0.097 | 0.137 | 0.181 |
| 0.15 | 0.031 | 0.064 | 0.102 | 0.144 | 0.192 |
| 0.25 | 0.030 | 0.064 | 0.101 | 0.145 | 0.193 |
| 0.45 | 0.027 | 0.058 | 0.093 | 0.133 | 0.178 |
| 0.75 | 0.030 | 0.062 | 0.096 | 0.134 | 0.181 |
| 1.35 | 0.030 | 0.060 | 0.095 | 0.134 | 0.180 |
| 2.30 | 0.030 | 0.062 | 0.096 | 0.135 | 0.181 |
| 4.00 | 0.030 | 0.061 | 0.097 | 0.135 | 0.184 |
| 6.00 | 0.030 | 0.063 | 0.094 | 0.134 | 0.180 |
| 8.00 | 0.029 | 0.059 | 0.096 | 0.133 | 0.180 |
| 10.00 | 0.030 | 0.060 | 0.096 | 0.136 | 0.187 |
| 12.00 | 0.029 | 0.061 | 0.097 | 0.136 | 0.179 |
| 14.00 | 0.029 | 0.061 | 0.095 | 0.136 | 0.187 |
| 16.00 | 0.029 | 0.059 | 0.094 | 0.132 | 0.187 |

The mean squared displacement of Cl, in Å²:

| Time (ps) | 300 K | 575 K | 850 K | 1150 K | 1425 K |
| --- | --- | --- | --- | --- | --- |
| 0.05 | 0.039 | 0.077 | 0.112 | 0.154 | 0.195 |
| 0.10 | 0.078 | 0.160 | 0.235 | 0.328 | 0.428 |
| 0.15 | 0.088 | 0.175 | 0.262 | 0.356 | 0.480 |
| 0.25 | 0.052 | 0.105 | 0.164 | 0.223 | 0.331 |
| 0.45 | 0.060 | 0.120 | 0.190 | 0.259 | 0.375 |
| 0.75 | 0.064 | 0.129 | 0.191 | 0.267 | 0.376 |
| 1.35 | 0.056 | 0.112 | 0.165 | 0.236 | 0.379 |
| 2.30 | 0.061 | 0.126 | 0.176 | 0.260 | 0.429 |
| 4.00 | 0.057 | 0.122 | 0.182 | 0.249 | 0.480 |
| 6.00 | 0.054 | 0.122 | 0.172 | 0.251 | 0.536 |
| 8.00 | 0.053 | 0.126 | 0.188 | 0.244 | 0.596 |
| 10.00 | 0.058 | 0.125 | 0.176 | 0.271 | 0.646 |
| 12.00 | 0.053 | 0.118 | 0.179 | 0.242 | 0.651 |
| 14.00 | 0.055 | 0.108 | 0.189 | 0.239 | 0.547 |
| 16.00 | 0.057 | 0.120 | 0.178 | 0.245 | 0.697 |

The mean squared displacement of V, in Å²:

| Time (ps) | 300 K | 575 K | 850 K | 1150 K | 1425 K |
| --- | --- | --- | --- | --- | --- |
| 0.05 | 0.019 | 0.038 | 0.058 | 0.080 | 0.102 |
| 0.10 | 0.024 | 0.053 | 0.085 | 0.121 | 0.157 |
| 0.15 | 0.024 | 0.056 | 0.088 | 0.128 | 0.167 |
| 0.25 | 0.026 | 0.060 | 0.093 | 0.132 | 0.169 |
| 0.45 | 0.023 | 0.054 | 0.083 | 0.120 | 0.153 |
| 0.75 | 0.026 | 0.059 | 0.087 | 0.118 | 0.156 |
| 1.35 | 0.025 | 0.055 | 0.085 | 0.118 | 0.154 |
| 2.30 | 0.026 | 0.058 | 0.086 | 0.121 | 0.153 |
| 4.00 | 0.026 | 0.059 | 0.087 | 0.126 | 0.156 |
| 6.00 | 0.024 | 0.059 | 0.085 | 0.119 | 0.155 |
| 8.00 | 0.026 | 0.058 | 0.084 | 0.113 | 0.153 |
| 10.00 | 0.026 | 0.057 | 0.087 | 0.121 | 0.163 |
| 12.00 | 0.025 | 0.060 | 0.086 | 0.120 | 0.148 |
| 14.00 | 0.025 | 0.056 | 0.078 | 0.119 | 0.161 |
| 16.00 | 0.028 | 0.058 | 0.083 | 0.110 | 0.160 |

The mean squared displacement of Sn, in Å²:

| Time (ps) | 300 K | 575 K | 850 K | 1150 K | 1425 K |
| --- | --- | --- | --- | --- | --- |
| 0.05 | 0.012 | 0.024 | 0.037 | 0.049 | 0.062 |
| 0.10 | 0.030 | 0.062 | 0.096 | 0.131 | 0.165 |
| 0.15 | 0.039 | 0.086 | 0.134 | 0.187 | 0.239 |
| 0.25 | 0.039 | 0.090 | 0.146 | 0.213 | 0.280 |
| 0.45 | 0.025 | 0.058 | 0.101 | 0.155 | 0.220 |
| 0.75 | 0.030 | 0.071 | 0.107 | 0.154 | 0.214 |
| 1.35 | 0.030 | 0.064 | 0.106 | 0.154 | 0.223 |
| 2.30 | 0.031 | 0.068 | 0.112 | 0.162 | 0.220 |
| 4.00 | 0.029 | 0.066 | 0.111 | 0.160 | 0.229 |
| 6.00 | 0.029 | 0.067 | 0.112 | 0.157 | 0.226 |
| 8.00 | 0.029 | 0.067 | 0.109 | 0.153 | 0.228 |
| 10.00 | 0.029 | 0.066 | 0.114 | 0.157 | 0.225 |
| 12.00 | 0.030 | 0.068 | 0.121 | 0.162 | 0.228 |
| 14.00 | 0.029 | 0.069 | 0.114 | 0.160 | 0.225 |
| 16.00 | 0.027 | 0.067 | 0.111 | 0.148 | 0.242 |

U is the variance of an atom's position along one direction, for the atoms that kept to one site, with their mean position over each picosecond within 1 Å of it, and B = 8π²U is the thermal factor that diffraction would measure. Their errors are from the scatter among copies of one site, and from how far the run was off its temperature, and are doubled, since the copies don't move independently. The counts and the furthest move compare an atom's mean position in the last picosecond with that in the first, so they leave out vibration and fast turning. D is a sixth of the slope of the mean squared displacement, between a tenth and four tenths of the run. It is resolved if it's over three times its error, from resampling the atoms, and ten atoms went beyond 2 Å, or if it's over twice its error and five went beyond 6 Å. The element then diffuses if two went beyond 6 Å, and otherwise D is an upper limit. Short of that, it changes place if any atom went beyond 2 Å, and strays if over a quarter of its atoms didn't keep to one site. Otherwise it vibrates, off its site if half its atoms ended over 0.5 Å from any.

| T (K) | Element | Atoms | Kept one site | Median from a site (Å) | U (Å²) | B (Å²) | Over 2 Å | Over 6 Å | Furthest (Å) | D (cm²/s) | Verdict |
| --- | --- | --- | --- | --- | --- | --- | --- | --- | --- | --- | --- |
| 300 | O | 144 | 144 | 0.02 | 0.0050 ± 0.0001 | 0.39 ± 0.01 | 0 | 0 | 0.3 | not resolved | vibrates |
| 300 | Cl | 12 | 12 | 0.03 | 0.0099 ± 0.0004 | 0.78 ± 0.03 | 0 | 0 | 0.1 | not resolved | vibrates |
| 300 | V | 36 | 36 | 0.02 | 0.0043 ± 0.0002 | 0.34 ± 0.02 | 0 | 0 | 0.3 | not resolved | vibrates |
| 300 | Sn | 60 | 60 | 0.02 | 0.0050 ± 0.0001 | 0.39 ± 0.01 | 0 | 0 | 0.2 | not resolved | vibrates |
| 575 | O | 144 | 144 | 0.04 | 0.0102 ± 0.0001 | 0.81 ± 0.01 | 0 | 0 | 0.2 | not resolved | vibrates |
| 575 | Cl | 12 | 12 | 0.07 | 0.0199 ± 0.0006 | 1.57 ± 0.05 | 0 | 0 | 0.1 | not resolved | vibrates |
| 575 | V | 36 | 36 | 0.04 | 0.0094 ± 0.0002 | 0.75 ± 0.02 | 0 | 0 | 0.2 | not resolved | vibrates |
| 575 | Sn | 60 | 60 | 0.04 | 0.0113 ± 0.0003 | 0.89 ± 0.02 | 0 | 0 | 0.1 | not resolved | vibrates |
| 850 | O | 144 | 144 | 0.06 | 0.0160 ± 0.0001 | 1.26 ± 0.01 | 0 | 0 | 0.2 | not resolved | vibrates |
| 850 | Cl | 12 | 12 | 0.10 | 0.0298 ± 0.0011 | 2.35 ± 0.09 | 0 | 0 | 0.1 | not resolved | vibrates |
| 850 | V | 36 | 36 | 0.05 | 0.0143 ± 0.0002 | 1.13 ± 0.02 | 0 | 0 | 0.2 | not resolved | vibrates |
| 850 | Sn | 60 | 60 | 0.05 | 0.0182 ± 0.0003 | 1.44 ± 0.02 | 0 | 0 | 0.3 | not resolved | vibrates |
| 1150 | O | 144 | 144 | 0.06 | 0.0226 ± 0.0005 | 1.78 ± 0.04 | 0 | 0 | 0.2 | not resolved | vibrates |
| 1150 | Cl | 12 | 12 | 0.09 | 0.0413 ± 0.0020 | 3.26 ± 0.16 | 0 | 0 | 0.1 | not resolved | vibrates |
| 1150 | V | 36 | 36 | 0.06 | 0.0201 ± 0.0006 | 1.59 ± 0.04 | 0 | 0 | 0.3 | not resolved | vibrates |
| 1150 | Sn | 60 | 60 | 0.06 | 0.0268 ± 0.0010 | 2.11 ± 0.08 | 0 | 0 | 0.2 | not resolved | vibrates |
| 1425 | O | 144 | 144 | 0.08 | 0.0303 ± 0.0004 | 2.39 ± 0.03 | 0 | 0 | 0.3 | not resolved | vibrates |
| 1425 | Cl | 12 | 10 | 0.10 | 0.0584 ± 0.0019 | 4.61 ± 0.15 | 0 | 0 | 0.2 | not resolved | vibrates |
| 1425 | V | 36 | 36 | 0.08 | 0.0263 ± 0.0005 | 2.08 ± 0.04 | 0 | 0 | 0.2 | not resolved | vibrates |
| 1425 | Sn | 60 | 59 | 0.06 | 0.0375 ± 0.0014 | 2.96 ± 0.11 | 0 | 0 | 0.4 | not resolved | vibrates |

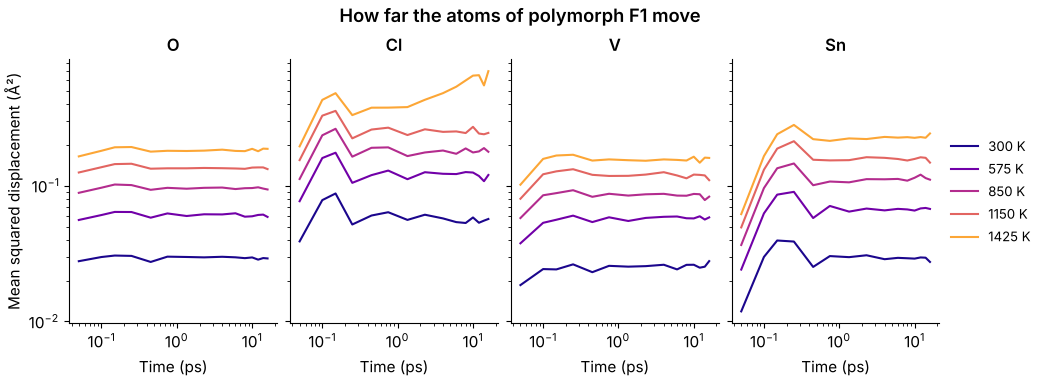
Each element's mean squared displacement against time in polymorph F1, with no defects put in. A level line is bounded motion, such as vibration or a group's turning, and one that keeps rising is hopping, diffusion or the sliding of layers or chains.

### Radial distributions

g(r) is the density of one element's atoms at a distance r from another's, over their mean density. It was gathered in the mean cell in steps of 0.05 Å, and is printed in steps of 0.1 Å from the first that isn't empty.

At 300 K:

| r (Å) | O–O | O–Cl | O–V | O–Sn | Cl–Cl | Cl–V | Cl–Sn | V–V | V–Sn | Sn–Sn |
| --- | --- | --- | --- | --- | --- | --- | --- | --- | --- | --- |
| 1.65 | 0 | 0 | 0.20 | 0 | 0 | 0 | 0 | 0 | 0 | 0 |
| 1.75 | 0 | 0 | 0.90 | 0 | 0 | 0 | 0 | 0 | 0 | 0 |
| 1.85 | 0 | 0 | 1.67 | 0.01 | 0 | 0 | 0 | 0 | 0 | 0 |
| 1.95 | 0 | 0 | 9.41 | 2.30 | 0 | 0 | 0 | 0 | 0 | 0 |
| 2.05 | 0 | 0 | 9.93 | 9.97 | 0 | 0 | 0 | 0 | 0 | 0 |
| 2.15 | 0 | 0 | 3.15 | 4.08 | 0 | 0 | 0 | 0 | 0 | 0 |
| 2.25 | 0 | 0 | 0.39 | 0.85 | 0 | 0 | 0.04 | 0 | 0 | 0 |
| 2.35 | 0 | 0 | 0.06 | 0.37 | 0 | 0.78 | 0.55 | 0 | 0 | 0 |
| 2.45 | 0.13 | 0 | 0.03 | 0.28 | 0 | 3.17 | 2.80 | 0 | 0 | 0 |
| 2.55 | 1.49 | 0 | 0.02 | 0.24 | 0 | 3.88 | 2.43 | 0 | 0 | 0 |
| 2.65 | 3.28 | 0 | 0.02 | 0.23 | 0 | 1.67 | 0.90 | 0 | 0 | 0 |
| 2.75 | 2.95 | 0 | 0.05 | 0.25 | 0 | 0.74 | 0.13 | 0 | 0 | 0 |
| 2.85 | 3.25 | 0.10 | 0.09 | 0.25 | 0.44 | 0.39 | 0.03 | 0.14 | 0 | 0.02 |
| 2.95 | 3.63 | 0.92 | 0.14 | 0.19 | 5.38 | 0.35 | 0.02 | 2.13 | 0.21 | 0.42 |
| 3.05 | 3.16 | 3.06 | 0.20 | 0.16 | 15.39 | 0.04 | 0.05 | 5.68 | 2.74 | 1.89 |
| 3.15 | 2.16 | 4.45 | 0.27 | 0.25 | 16.62 | 0 | 0.35 | 4.93 | 3.95 | 3.05 |
| 3.25 | 0.94 | 3.80 | 0.35 | 0.37 | 6.27 | 0 | 1.14 | 0.96 | 1.10 | 1.39 |
| 3.35 | 0.23 | 1.68 | 0.28 | 0.52 | 0.91 | 0 | 2.49 | 1.65 | 0.37 | 0.43 |
| 3.45 | 0.06 | 0.34 | 0.32 | 0.66 | 0 | 0 | 3.93 | 3.12 | 1.61 | 1.15 |
| 3.55 | 0.02 | 0.03 | 0.95 | 1.00 | 0 | 0 | 3.10 | 1.64 | 4.49 | 2.00 |
| 3.65 | 0.01 | 0 | 2.06 | 1.97 | 0 | 0.03 | 2.04 | 1.19 | 4.59 | 2.17 |
| 3.75 | 0.07 | 0 | 2.40 | 2.43 | 0 | 0.15 | 1.30 | 0.13 | 2.26 | 2.50 |
| 3.85 | 0.23 | 0 | 1.77 | 1.73 | 0 | 0.83 | 1.49 | 0 | 1.14 | 1.58 |
| 3.95 | 0.70 | 0 | 0.88 | 1.09 | 0 | 2.15 | 2.03 | 0 | 0.98 | 1.31 |
| 4.05 | 1.36 | 0 | 0.53 | 1.06 | 0 | 2.51 | 1.37 | 0 | 0.75 | 1.27 |
| 4.15 | 1.42 | 0.01 | 0.46 | 0.90 | 0 | 1.93 | 0.45 | 0 | 0.50 | 1.07 |
| 4.25 | 0.94 | 0.15 | 0.53 | 0.64 | 0 | 0.84 | 0.07 | 0 | 0.29 | 0.61 |
| 4.35 | 0.61 | 0.47 | 0.68 | 0.68 | 0 | 0.31 | 0.01 | 0.07 | 0.34 | 0.48 |
| 4.45 | 0.43 | 0.77 | 1.05 | 1.03 | 0 | 0.05 | 0 | 0.33 | 0.44 | 0.70 |
| 4.55 | 0.48 | 1.04 | 1.33 | 1.41 | 0 | 0.11 | 0 | 0.50 | 0.51 | 0.82 |
| 4.65 | 0.69 | 0.79 | 1.48 | 1.47 | 0 | 0.60 | 0.10 | 0.42 | 0.57 | 0.51 |
| 4.75 | 0.76 | 0.74 | 2.02 | 1.51 | 0 | 1.51 | 0.54 | 0.42 | 0.48 | 0.42 |
| 4.85 | 0.73 | 0.94 | 2.56 | 1.55 | 0 | 2.30 | 1.40 | 0.50 | 0.60 | 0.63 |
| 4.95 | 0.88 | 1.22 | 1.47 | 1.11 | 0 | 2.38 | 2.10 | 0.38 | 1.03 | 0.89 |
| 5.05 | 1.26 | 1.13 | 0.38 | 0.50 | 0 | 1.78 | 2.23 | 0.30 | 1.33 | 1.28 |
| 5.15 | 1.76 | 0.98 | 0.14 | 0.38 | 0 | 0.95 | 1.29 | 0.36 | 1.10 | 1.15 |
| 5.25 | 2.07 | 1.57 | 0.35 | 0.56 | 0 | 0.25 | 0.50 | 0.32 | 0.64 | 0.52 |
| 5.35 | 1.95 | 3.06 | 0.80 | 0.76 | 0 | 0.07 | 0.33 | 0.77 | 1.12 | 0.13 |
| 5.45 | 1.44 | 3.71 | 0.98 | 1.04 | 0 | 0.02 | 0.79 | 1.22 | 1.36 | 0.16 |
| 5.55 | 1.12 | 2.73 | 0.68 | 1.06 | 0 | 0.08 | 1.46 | 1.70 | 1.18 | 1.03 |
| 5.65 | 1.06 | 1.54 | 0.45 | 1.00 | 0 | 0.31 | 1.66 | 2.61 | 1.75 | 1.95 |
| 5.75 | 0.92 | 0.83 | 0.59 | 0.85 | 0 | 0.77 | 1.06 | 2.39 | 1.52 | 1.72 |
| 5.85 | 0.64 | 0.73 | 0.78 | 0.78 | 0.08 | 1.07 | 0.78 | 1.09 | 1.41 | 1.02 |
| 5.95 | 0.42 | 0.59 | 0.67 | 0.76 | 0.39 | 0.96 | 0.75 | 1.01 | 1.28 | 0.94 |

At 575 K:

| r (Å) | O–O | O–Cl | O–V | O–Sn | Cl–Cl | Cl–V | Cl–Sn | V–V | V–Sn | Sn–Sn |
| --- | --- | --- | --- | --- | --- | --- | --- | --- | --- | --- |
| 1.65 | 0 | 0 | 0.20 | 0 | 0 | 0 | 0 | 0 | 0 | 0 |
| 1.75 | 0 | 0 | 0.73 | 0 | 0 | 0 | 0 | 0 | 0 | 0 |
| 1.85 | 0 | 0 | 2.74 | 0.10 | 0 | 0 | 0 | 0 | 0 | 0 |
| 1.95 | 0 | 0 | 8.50 | 3.12 | 0 | 0 | 0 | 0 | 0 | 0 |
| 2.05 | 0 | 0 | 8.65 | 8.29 | 0 | 0 | 0 | 0 | 0 | 0 |
| 2.15 | 0 | 0 | 3.75 | 4.38 | 0 | 0 | 0 | 0 | 0 | 0 |
| 2.25 | 0 | 0 | 0.91 | 1.23 | 0 | 0.12 | 0.10 | 0 | 0 | 0 |
| 2.35 | 0.03 | 0 | 0.26 | 0.50 | 0 | 1.18 | 0.89 | 0 | 0 | 0 |
| 2.45 | 0.35 | 0 | 0.07 | 0.33 | 0 | 2.25 | 2.43 | 0 | 0 | 0 |
| 2.55 | 1.59 | 0 | 0.05 | 0.28 | 0 | 2.85 | 1.99 | 0 | 0 | 0 |
| 2.65 | 2.87 | 0.01 | 0.06 | 0.25 | 0 | 1.63 | 0.96 | 0 | 0 | 0 |
| 2.75 | 3.08 | 0.09 | 0.05 | 0.23 | 0.19 | 1.28 | 0.34 | 0.03 | 0 | 0.01 |
| 2.85 | 3.16 | 0.35 | 0.10 | 0.22 | 2.58 | 0.62 | 0.16 | 0.45 | 0 | 0.11 |
| 2.95 | 3.32 | 1.25 | 0.13 | 0.18 | 6.11 | 0.52 | 0.08 | 2.36 | 0.44 | 0.56 |
| 3.05 | 2.97 | 2.81 | 0.18 | 0.22 | 12.23 | 0.21 | 0.40 | 4.96 | 2.42 | 1.68 |
| 3.15 | 2.19 | 3.76 | 0.25 | 0.24 | 13.13 | 0.11 | 0.88 | 4.21 | 3.28 | 2.42 |
| 3.25 | 1.18 | 3.37 | 0.31 | 0.32 | 6.79 | 0.02 | 1.40 | 2.40 | 1.70 | 1.61 |
| 3.35 | 0.43 | 1.82 | 0.30 | 0.45 | 3.14 | 0 | 2.57 | 1.60 | 0.84 | 0.85 |
| 3.45 | 0.13 | 0.79 | 0.49 | 0.67 | 0.74 | 0 | 2.80 | 2.49 | 1.97 | 1.21 |
| 3.55 | 0.04 | 0.17 | 1.00 | 1.12 | 0.23 | 0.01 | 2.69 | 1.95 | 3.77 | 1.93 |
| 3.65 | 0.03 | 0.04 | 1.74 | 1.82 | 0 | 0.09 | 2.11 | 0.99 | 3.90 | 2.09 |
| 3.75 | 0.09 | 0 | 2.13 | 2.08 | 0 | 0.39 | 1.45 | 0.27 | 2.56 | 2.26 |
| 3.85 | 0.28 | 0 | 1.74 | 1.73 | 0 | 1.01 | 1.58 | 0.02 | 1.42 | 1.78 |
| 3.95 | 0.76 | 0 | 1.12 | 1.33 | 0 | 1.59 | 1.58 | 0 | 1.03 | 1.38 |
| 4.05 | 1.25 | 0 | 0.65 | 1.11 | 0 | 1.93 | 1.30 | 0 | 0.77 | 1.27 |
| 4.15 | 1.26 | 0.04 | 0.55 | 0.96 | 0 | 1.68 | 0.76 | 0 | 0.50 | 0.93 |
| 4.25 | 0.93 | 0.20 | 0.56 | 0.74 | 0 | 1.17 | 0.31 | 0.01 | 0.37 | 0.71 |
| 4.35 | 0.65 | 0.49 | 0.72 | 0.79 | 0 | 0.60 | 0.11 | 0.10 | 0.36 | 0.50 |
| 4.45 | 0.51 | 0.71 | 0.92 | 0.98 | 0 | 0.31 | 0.03 | 0.29 | 0.43 | 0.63 |
| 4.55 | 0.51 | 0.91 | 1.30 | 1.28 | 0 | 0.32 | 0.10 | 0.52 | 0.51 | 0.80 |
| 4.65 | 0.60 | 0.77 | 1.50 | 1.38 | 0 | 0.58 | 0.26 | 0.41 | 0.58 | 0.62 |
| 4.75 | 0.72 | 0.88 | 1.95 | 1.51 | 0 | 1.28 | 0.63 | 0.35 | 0.57 | 0.54 |
| 4.85 | 0.79 | 0.94 | 2.16 | 1.50 | 0 | 1.86 | 1.34 | 0.40 | 0.71 | 0.58 |
| 4.95 | 0.97 | 1.13 | 1.57 | 1.14 | 0 | 2.11 | 1.75 | 0.43 | 0.88 | 0.85 |
| 5.05 | 1.23 | 1.15 | 0.69 | 0.64 | 0 | 1.83 | 1.90 | 0.35 | 1.05 | 1.09 |
| 5.15 | 1.67 | 1.38 | 0.33 | 0.45 | 0 | 1.13 | 1.43 | 0.37 | 1.00 | 0.99 |
| 5.25 | 1.90 | 1.74 | 0.39 | 0.53 | 0 | 0.56 | 0.89 | 0.42 | 0.84 | 0.63 |
| 5.35 | 1.86 | 2.59 | 0.65 | 0.73 | 0 | 0.22 | 0.66 | 0.79 | 1.14 | 0.33 |
| 5.45 | 1.51 | 2.94 | 0.82 | 0.99 | 0 | 0.11 | 0.89 | 1.14 | 1.41 | 0.42 |
| 5.55 | 1.19 | 2.71 | 0.74 | 1.04 | 0 | 0.16 | 1.13 | 1.82 | 1.41 | 0.97 |
| 5.65 | 1.07 | 1.88 | 0.55 | 0.97 | 0 | 0.37 | 1.10 | 2.39 | 1.50 | 1.67 |
| 5.75 | 0.93 | 1.12 | 0.58 | 0.86 | 0.04 | 0.58 | 1.04 | 2.05 | 1.42 | 1.56 |
| 5.85 | 0.72 | 0.83 | 0.66 | 0.79 | 0.21 | 0.93 | 0.87 | 1.38 | 1.33 | 1.19 |
| 5.95 | 0.53 | 0.54 | 0.70 | 0.74 | 0.82 | 0.93 | 0.85 | 1.07 | 1.21 | 1.04 |

At 850 K:

| r (Å) | O–O | O–Cl | O–V | O–Sn | Cl–Cl | Cl–V | Cl–Sn | V–V | V–Sn | Sn–Sn |
| --- | --- | --- | --- | --- | --- | --- | --- | --- | --- | --- |
| 1.65 | 0 | 0 | 0.17 | 0 | 0 | 0 | 0 | 0 | 0 | 0 |
| 1.75 | 0 | 0 | 0.79 | 0 | 0 | 0 | 0 | 0 | 0 | 0 |
| 1.85 | 0 | 0 | 3.46 | 0.25 | 0 | 0 | 0 | 0 | 0 | 0 |
| 1.95 | 0 | 0 | 7.91 | 3.39 | 0 | 0 | 0 | 0 | 0 | 0 |
| 2.05 | 0 | 0 | 7.40 | 7.07 | 0 | 0.03 | 0 | 0 | 0 | 0 |
| 2.15 | 0 | 0 | 4.09 | 4.43 | 0 | 0.03 | 0 | 0 | 0 | 0 |
| 2.25 | 0.01 | 0 | 1.40 | 1.74 | 0 | 0.22 | 0.14 | 0 | 0 | 0 |
| 2.35 | 0.10 | 0 | 0.51 | 0.61 | 0 | 1.26 | 1.02 | 0 | 0 | 0 |
| 2.45 | 0.50 | 0 | 0.17 | 0.41 | 0 | 2.02 | 1.93 | 0 | 0 | 0 |
| 2.55 | 1.57 | 0.01 | 0.08 | 0.31 | 0 | 2.55 | 1.79 | 0 | 0 | 0 |
| 2.65 | 2.65 | 0.04 | 0.05 | 0.26 | 0.11 | 1.54 | 1.06 | 0.01 | 0 | 0 |
| 2.75 | 3.04 | 0.20 | 0.06 | 0.24 | 0.87 | 1.07 | 0.58 | 0.10 | 0 | 0.02 |
| 2.85 | 3.13 | 0.71 | 0.10 | 0.21 | 2.98 | 1.01 | 0.39 | 0.72 | 0.05 | 0.18 |
| 2.95 | 3.11 | 1.52 | 0.13 | 0.20 | 7.15 | 0.51 | 0.54 | 2.36 | 0.58 | 0.61 |
| 3.05 | 2.80 | 2.65 | 0.17 | 0.21 | 9.01 | 0.33 | 0.65 | 4.16 | 2.00 | 1.62 |
| 3.15 | 2.14 | 3.18 | 0.22 | 0.29 | 10.60 | 0.09 | 1.27 | 4.42 | 2.92 | 2.04 |
| 3.25 | 1.30 | 2.80 | 0.25 | 0.37 | 7.96 | 0.07 | 1.77 | 2.45 | 1.97 | 1.61 |
| 3.35 | 0.66 | 1.99 | 0.35 | 0.49 | 3.61 | 0.03 | 2.09 | 1.93 | 1.38 | 1.18 |
| 3.45 | 0.25 | 0.92 | 0.58 | 0.69 | 1.68 | 0.02 | 2.25 | 2.19 | 2.12 | 1.26 |
| 3.55 | 0.11 | 0.38 | 1.02 | 1.12 | 0.88 | 0.08 | 2.08 | 1.87 | 3.22 | 1.88 |
| 3.65 | 0.06 | 0.12 | 1.66 | 1.58 | 0.22 | 0.17 | 1.77 | 1.14 | 3.52 | 2.08 |
| 3.75 | 0.13 | 0.04 | 1.93 | 1.85 | 0 | 0.36 | 1.68 | 0.36 | 2.44 | 1.99 |
| 3.85 | 0.36 | 0.02 | 1.64 | 1.67 | 0 | 0.82 | 1.69 | 0.07 | 1.66 | 1.89 |
| 3.95 | 0.72 | 0.01 | 1.15 | 1.42 | 0 | 1.48 | 1.45 | 0.03 | 1.14 | 1.40 |
| 4.05 | 1.14 | 0.02 | 0.80 | 1.18 | 0 | 1.74 | 1.32 | 0 | 0.85 | 1.24 |
| 4.15 | 1.16 | 0.12 | 0.60 | 1.00 | 0 | 1.47 | 0.87 | 0 | 0.59 | 0.96 |
| 4.25 | 0.94 | 0.23 | 0.59 | 0.86 | 0 | 1.35 | 0.44 | 0.01 | 0.46 | 0.71 |
| 4.35 | 0.67 | 0.47 | 0.68 | 0.85 | 0 | 0.75 | 0.23 | 0.16 | 0.46 | 0.71 |
| 4.45 | 0.55 | 0.69 | 0.94 | 1.05 | 0 | 0.56 | 0.13 | 0.30 | 0.51 | 0.62 |
| 4.55 | 0.50 | 0.77 | 1.23 | 1.19 | 0 | 0.50 | 0.17 | 0.40 | 0.49 | 0.69 |
| 4.65 | 0.59 | 0.89 | 1.56 | 1.32 | 0 | 0.68 | 0.38 | 0.37 | 0.58 | 0.63 |
| 4.75 | 0.70 | 0.91 | 1.86 | 1.43 | 0 | 1.19 | 0.70 | 0.33 | 0.56 | 0.59 |
| 4.85 | 0.81 | 1.01 | 1.93 | 1.42 | 0 | 1.78 | 1.22 | 0.35 | 0.71 | 0.62 |
| 4.95 | 1.04 | 1.06 | 1.54 | 1.18 | 0 | 1.95 | 1.61 | 0.37 | 0.80 | 0.81 |
| 5.05 | 1.27 | 1.14 | 0.93 | 0.78 | 0 | 1.64 | 1.62 | 0.42 | 0.92 | 0.94 |
| 5.15 | 1.55 | 1.43 | 0.49 | 0.57 | 0 | 1.12 | 1.34 | 0.39 | 0.96 | 0.90 |
| 5.25 | 1.75 | 1.87 | 0.46 | 0.57 | 0 | 0.69 | 1.06 | 0.49 | 0.96 | 0.71 |
| 5.35 | 1.78 | 2.35 | 0.59 | 0.69 | 0 | 0.34 | 0.88 | 0.75 | 1.13 | 0.48 |
| 5.45 | 1.53 | 2.47 | 0.75 | 0.89 | 0 | 0.21 | 1.00 | 1.27 | 1.35 | 0.57 |
| 5.55 | 1.27 | 2.42 | 0.72 | 0.98 | 0 | 0.29 | 1.03 | 1.72 | 1.47 | 0.98 |
| 5.65 | 1.07 | 1.94 | 0.63 | 0.94 | 0 | 0.31 | 1.02 | 2.13 | 1.41 | 1.41 |
| 5.75 | 0.94 | 1.41 | 0.59 | 0.89 | 0.09 | 0.56 | 1.02 | 2.00 | 1.36 | 1.47 |
| 5.85 | 0.79 | 1.07 | 0.63 | 0.81 | 0.30 | 0.62 | 0.94 | 1.52 | 1.29 | 1.24 |
| 5.95 | 0.63 | 0.69 | 0.71 | 0.78 | 1.04 | 0.67 | 0.78 | 1.09 | 1.21 | 1.09 |

At 1150 K:

| r (Å) | O–O | O–Cl | O–V | O–Sn | Cl–Cl | Cl–V | Cl–Sn | V–V | V–Sn | Sn–Sn |
| --- | --- | --- | --- | --- | --- | --- | --- | --- | --- | --- |
| 1.55 | 0 | 0 | 0.01 | 0 | 0 | 0 | 0 | 0 | 0 | 0 |
| 1.65 | 0 | 0 | 0.27 | 0 | 0 | 0 | 0 | 0 | 0 | 0 |
| 1.75 | 0 | 0 | 1.14 | 0 | 0 | 0 | 0 | 0 | 0 | 0 |
| 1.85 | 0 | 0 | 3.76 | 0.45 | 0 | 0 | 0 | 0 | 0 | 0 |
| 1.95 | 0 | 0 | 7.35 | 3.75 | 0 | 0 | 0 | 0 | 0 | 0 |
| 2.05 | 0 | 0 | 6.71 | 6.21 | 0 | 0.03 | 0 | 0 | 0 | 0 |
| 2.15 | 0 | 0 | 4.00 | 4.31 | 0 | 0.03 | 0.02 | 0 | 0 | 0 |
| 2.25 | 0.03 | 0 | 1.82 | 1.97 | 0 | 0.39 | 0.31 | 0 | 0 | 0 |
| 2.35 | 0.18 | 0 | 0.68 | 0.80 | 0 | 1.10 | 1.45 | 0 | 0 | 0 |
| 2.45 | 0.71 | 0 | 0.30 | 0.45 | 0 | 1.69 | 1.27 | 0 | 0 | 0 |
| 2.55 | 1.62 | 0.03 | 0.15 | 0.29 | 0 | 1.76 | 1.61 | 0 | 0 | 0 |
| 2.65 | 2.44 | 0.08 | 0.09 | 0.26 | 0.10 | 1.44 | 0.93 | 0.02 | 0 | 0 |
| 2.75 | 2.92 | 0.22 | 0.07 | 0.23 | 1.07 | 1.05 | 0.75 | 0.24 | 0.01 | 0.06 |
| 2.85 | 2.97 | 0.76 | 0.08 | 0.23 | 3.83 | 1.13 | 0.71 | 0.88 | 0.10 | 0.21 |
| 2.95 | 2.90 | 1.57 | 0.11 | 0.22 | 5.98 | 0.76 | 0.80 | 2.50 | 0.66 | 0.69 |
| 3.05 | 2.70 | 2.45 | 0.15 | 0.25 | 8.58 | 0.44 | 0.99 | 3.59 | 1.87 | 1.32 |
| 3.15 | 2.14 | 2.66 | 0.20 | 0.30 | 9.46 | 0.26 | 1.30 | 4.02 | 2.71 | 1.84 |
| 3.25 | 1.44 | 2.64 | 0.29 | 0.38 | 8.19 | 0.19 | 1.60 | 3.03 | 2.17 | 1.70 |
| 3.35 | 0.78 | 1.87 | 0.40 | 0.49 | 3.65 | 0.11 | 1.93 | 1.88 | 1.72 | 1.45 |
| 3.45 | 0.38 | 1.14 | 0.63 | 0.75 | 3.07 | 0.05 | 2.19 | 1.88 | 2.14 | 1.33 |
| 3.55 | 0.19 | 0.68 | 1.03 | 1.08 | 0.95 | 0.10 | 1.90 | 1.80 | 3.04 | 1.84 |
| 3.65 | 0.13 | 0.31 | 1.48 | 1.48 | 0.22 | 0.18 | 1.76 | 1.24 | 3.15 | 2.06 |
| 3.75 | 0.20 | 0.10 | 1.75 | 1.66 | 0.11 | 0.41 | 1.57 | 0.63 | 2.46 | 2.04 |
| 3.85 | 0.38 | 0.03 | 1.54 | 1.62 | 0.05 | 0.77 | 1.40 | 0.20 | 1.64 | 1.52 |
| 3.95 | 0.74 | 0.04 | 1.26 | 1.42 | 0 | 1.01 | 1.43 | 0.05 | 1.06 | 1.41 |
| 4.05 | 1.03 | 0.05 | 0.91 | 1.17 | 0 | 1.41 | 1.29 | 0.01 | 0.81 | 1.19 |
| 4.15 | 1.05 | 0.13 | 0.75 | 1.08 | 0 | 1.56 | 0.88 | 0.01 | 0.67 | 0.93 |
| 4.25 | 0.88 | 0.21 | 0.65 | 0.96 | 0 | 1.39 | 0.65 | 0.04 | 0.58 | 0.84 |
| 4.35 | 0.70 | 0.42 | 0.72 | 0.98 | 0 | 0.91 | 0.41 | 0.10 | 0.50 | 0.81 |
| 4.45 | 0.60 | 0.63 | 0.88 | 1.06 | 0 | 0.68 | 0.21 | 0.24 | 0.53 | 0.76 |
| 4.55 | 0.55 | 0.75 | 1.19 | 1.13 | 0 | 0.69 | 0.18 | 0.34 | 0.60 | 0.70 |
| 4.65 | 0.59 | 0.90 | 1.46 | 1.25 | 0 | 0.82 | 0.39 | 0.43 | 0.63 | 0.68 |
| 4.75 | 0.70 | 0.94 | 1.76 | 1.41 | 0 | 1.10 | 0.64 | 0.35 | 0.62 | 0.66 |
| 4.85 | 0.82 | 1.02 | 1.80 | 1.32 | 0 | 1.54 | 1.19 | 0.40 | 0.66 | 0.64 |
| 4.95 | 1.01 | 1.10 | 1.56 | 1.15 | 0 | 1.71 | 1.43 | 0.32 | 0.74 | 0.68 |
| 5.05 | 1.26 | 1.17 | 1.06 | 0.89 | 0 | 1.62 | 1.62 | 0.40 | 0.83 | 0.75 |
| 5.15 | 1.50 | 1.39 | 0.65 | 0.68 | 0 | 1.29 | 1.46 | 0.45 | 0.81 | 0.79 |
| 5.25 | 1.67 | 1.75 | 0.53 | 0.61 | 0 | 0.77 | 1.25 | 0.55 | 0.93 | 0.77 |
| 5.35 | 1.69 | 2.14 | 0.56 | 0.72 | 0 | 0.50 | 1.01 | 0.83 | 1.22 | 0.62 |
| 5.45 | 1.50 | 2.32 | 0.67 | 0.84 | 0 | 0.30 | 0.94 | 1.25 | 1.36 | 0.74 |
| 5.55 | 1.28 | 2.33 | 0.69 | 0.93 | 0.05 | 0.31 | 0.99 | 1.65 | 1.52 | 0.99 |
| 5.65 | 1.12 | 1.86 | 0.63 | 0.92 | 0.02 | 0.33 | 0.90 | 1.95 | 1.41 | 1.31 |
| 5.75 | 0.95 | 1.62 | 0.60 | 0.85 | 0.27 | 0.55 | 1.03 | 1.81 | 1.31 | 1.31 |
| 5.85 | 0.82 | 1.12 | 0.65 | 0.81 | 0.37 | 0.66 | 0.83 | 1.60 | 1.22 | 1.20 |
| 5.95 | 0.72 | 0.91 | 0.69 | 0.81 | 0.67 | 0.73 | 0.82 | 1.23 | 1.17 | 1.05 |

At 1425 K:

| r (Å) | O–O | O–Cl | O–V | O–Sn | Cl–Cl | Cl–V | Cl–Sn | V–V | V–Sn | Sn–Sn |
| --- | --- | --- | --- | --- | --- | --- | --- | --- | --- | --- |
| 1.55 | 0 | 0 | 0.01 | 0 | 0 | 0 | 0 | 0 | 0 | 0 |
| 1.65 | 0 | 0 | 0.26 | 0 | 0 | 0 | 0 | 0 | 0 | 0 |
| 1.75 | 0 | 0 | 1.43 | 0.01 | 0 | 0 | 0 | 0 | 0 | 0 |
| 1.85 | 0 | 0 | 4.11 | 0.64 | 0 | 0 | 0 | 0 | 0 | 0 |
| 1.95 | 0 | 0 | 6.53 | 3.64 | 0 | 0 | 0 | 0 | 0 | 0 |
| 2.05 | 0 | 0 | 6.26 | 5.80 | 0 | 0.03 | 0 | 0 | 0 | 0 |
| 2.15 | 0.01 | 0 | 3.96 | 4.20 | 0 | 0.11 | 0.05 | 0 | 0 | 0 |
| 2.25 | 0.05 | 0 | 2.04 | 2.12 | 0 | 0.60 | 0.50 | 0 | 0 | 0 |
| 2.35 | 0.24 | 0 | 0.98 | 1.01 | 0 | 1.06 | 1.05 | 0 | 0 | 0 |
| 2.45 | 0.77 | 0.01 | 0.44 | 0.53 | 0 | 1.15 | 1.59 | 0 | 0 | 0 |
| 2.55 | 1.65 | 0.02 | 0.22 | 0.35 | 0 | 1.51 | 1.18 | 0 | 0 | 0 |
| 2.65 | 2.30 | 0.17 | 0.11 | 0.28 | 0.42 | 1.28 | 1.13 | 0.15 | 0 | 0.03 |
| 2.75 | 2.76 | 0.49 | 0.12 | 0.27 | 1.09 | 1.27 | 0.94 | 0.33 | 0.01 | 0.10 |
| 2.85 | 2.86 | 0.86 | 0.11 | 0.23 | 3.32 | 1.01 | 0.90 | 0.98 | 0.10 | 0.27 |
| 2.95 | 2.86 | 1.60 | 0.13 | 0.22 | 5.53 | 0.62 | 0.95 | 2.12 | 0.73 | 0.72 |
| 3.05 | 2.57 | 2.05 | 0.17 | 0.25 | 8.09 | 0.54 | 1.18 | 3.45 | 1.69 | 1.16 |
| 3.15 | 2.08 | 2.46 | 0.20 | 0.32 | 8.37 | 0.42 | 1.30 | 3.68 | 2.38 | 1.68 |
| 3.25 | 1.52 | 2.29 | 0.30 | 0.38 | 6.50 | 0.36 | 1.50 | 2.93 | 2.32 | 1.66 |
| 3.35 | 0.95 | 1.81 | 0.40 | 0.54 | 5.31 | 0.19 | 1.46 | 2.37 | 1.96 | 1.64 |
| 3.45 | 0.51 | 1.31 | 0.68 | 0.74 | 2.98 | 0.12 | 1.81 | 2.04 | 2.22 | 1.48 |
| 3.55 | 0.29 | 0.75 | 1.01 | 1.01 | 2.10 | 0.20 | 1.76 | 1.69 | 2.80 | 1.74 |
| 3.65 | 0.21 | 0.48 | 1.31 | 1.36 | 0.57 | 0.26 | 1.67 | 1.28 | 2.92 | 2.05 |
| 3.75 | 0.27 | 0.22 | 1.55 | 1.58 | 0.38 | 0.45 | 1.65 | 0.69 | 2.37 | 1.79 |
| 3.85 | 0.42 | 0.10 | 1.53 | 1.55 | 0.10 | 0.66 | 1.50 | 0.27 | 1.77 | 1.71 |
| 3.95 | 0.70 | 0.07 | 1.29 | 1.36 | 0.15 | 0.94 | 1.30 | 0.09 | 1.23 | 1.37 |
| 4.05 | 0.94 | 0.09 | 1.01 | 1.22 | 0 | 1.12 | 1.21 | 0.05 | 0.86 | 1.11 |
| 4.15 | 0.97 | 0.18 | 0.83 | 1.11 | 0 | 1.29 | 1.11 | 0.02 | 0.77 | 0.91 |
| 4.25 | 0.84 | 0.31 | 0.71 | 1.06 | 0.04 | 1.31 | 0.76 | 0.07 | 0.62 | 0.86 |
| 4.35 | 0.70 | 0.38 | 0.75 | 1.03 | 0 | 1.17 | 0.52 | 0.10 | 0.55 | 0.83 |
| 4.45 | 0.61 | 0.60 | 0.90 | 1.05 | 0 | 0.94 | 0.34 | 0.19 | 0.57 | 0.86 |
| 4.55 | 0.59 | 0.70 | 1.14 | 1.16 | 0 | 0.79 | 0.40 | 0.31 | 0.52 | 0.74 |
| 4.65 | 0.63 | 0.81 | 1.40 | 1.26 | 0 | 1.03 | 0.48 | 0.37 | 0.65 | 0.69 |
| 4.75 | 0.69 | 0.91 | 1.67 | 1.28 | 0 | 1.19 | 0.76 | 0.38 | 0.64 | 0.64 |
| 4.85 | 0.80 | 1.06 | 1.65 | 1.31 | 0 | 1.40 | 1.03 | 0.35 | 0.68 | 0.69 |
| 4.95 | 1.02 | 1.09 | 1.55 | 1.16 | 0 | 1.38 | 1.33 | 0.36 | 0.72 | 0.67 |
| 5.05 | 1.22 | 1.21 | 1.13 | 0.95 | 0 | 1.41 | 1.34 | 0.41 | 0.74 | 0.74 |
| 5.15 | 1.43 | 1.45 | 0.83 | 0.75 | 0 | 1.24 | 1.37 | 0.46 | 0.83 | 0.73 |
| 5.25 | 1.62 | 1.65 | 0.62 | 0.70 | 0 | 0.94 | 1.37 | 0.54 | 0.94 | 0.73 |
| 5.35 | 1.58 | 1.90 | 0.58 | 0.73 | 0.03 | 0.65 | 1.08 | 0.85 | 1.18 | 0.70 |
| 5.45 | 1.51 | 2.07 | 0.63 | 0.81 | 0 | 0.47 | 1.02 | 1.07 | 1.30 | 0.80 |
| 5.55 | 1.33 | 2.09 | 0.65 | 0.88 | 0.02 | 0.38 | 1.00 | 1.52 | 1.44 | 1.00 |
| 5.65 | 1.13 | 1.96 | 0.66 | 0.91 | 0.05 | 0.40 | 0.85 | 1.87 | 1.44 | 1.24 |
| 5.75 | 1.00 | 1.61 | 0.63 | 0.84 | 0.30 | 0.48 | 0.86 | 1.86 | 1.34 | 1.25 |
| 5.85 | 0.88 | 1.35 | 0.63 | 0.83 | 0.44 | 0.55 | 0.92 | 1.60 | 1.23 | 1.16 |
| 5.95 | 0.77 | 1.02 | 0.70 | 0.82 | 0.94 | 0.61 | 0.84 | 1.27 | 1.16 | 1.11 |

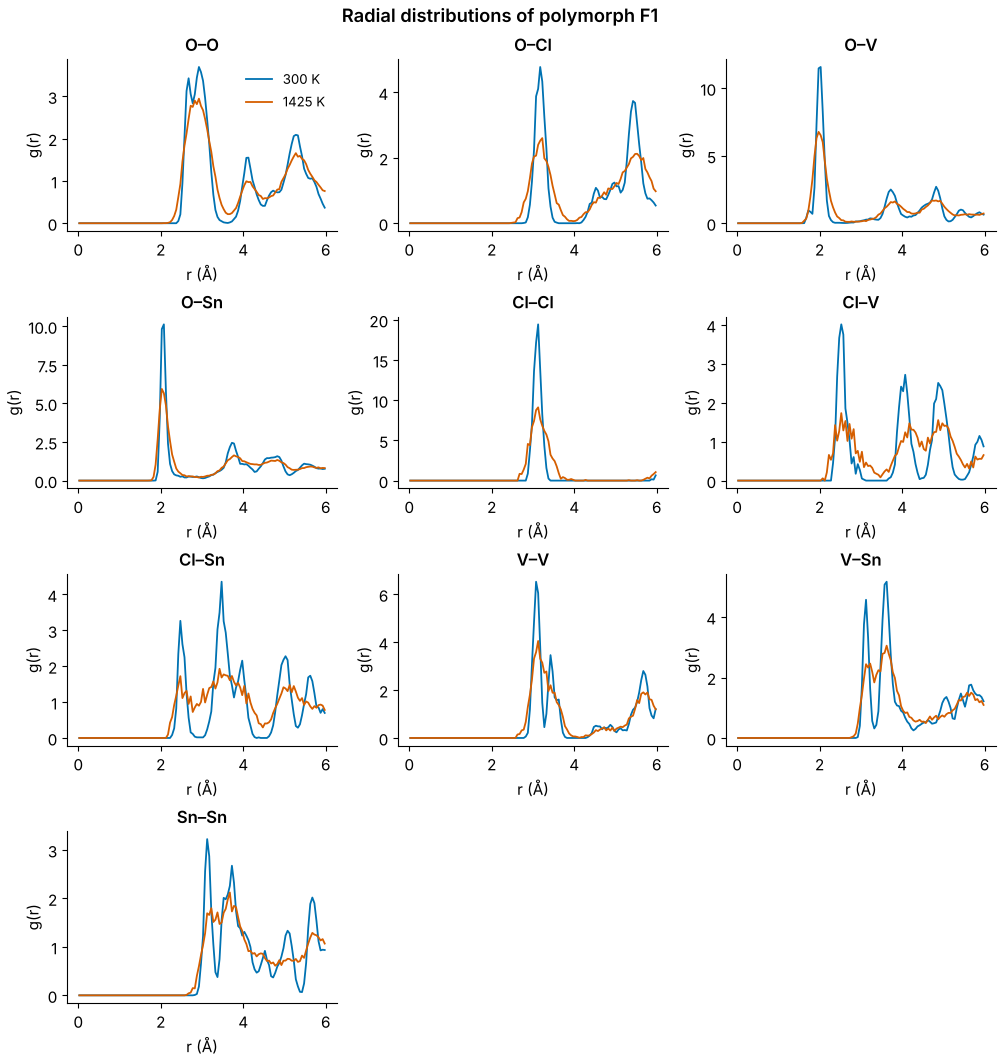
The radial distribution of each pair of elements in polymorph F1, at 300 and 1425 K.

The number of neighbours is the integral of 4πr²ρ g(r) out to the minimum after the first peak, on the finer steps. A peak under 0.8 doesn't count, and a pair is left out unless g(r), smoothed, then falls to under 1 and under 0.6 of the peak within the range gathered.

| T (K) | Pair | Peak (Å) | Height | Minimum (Å) | Of the second round the first | Of the first round the second |
| --- | --- | --- | --- | --- | --- | --- |
| 300 | O–O | 2.93 | 3.7 | 3.65 | 9.83 | 9.83 |
| 575 | O–O | 2.98 | 3.3 | 3.65 | 9.84 | 9.84 |
| 850 | O–O | 2.88 | 3.2 | 3.65 | 9.84 | 9.84 |
| 1150 | O–O | 2.83 | 3.0 | 3.65 | 9.82 | 9.82 |
| 1425 | O–O | 2.93 | 2.9 | 3.70 | 9.86 | 9.86 |
| 300 | O–Cl | 3.18 | 4.8 | 3.75 | 0.67 | 8.00 |
| 575 | O–Cl | 3.18 | 4.0 | 3.85 | 0.67 | 8.00 |
| 850 | O–Cl | 3.12 | 3.3 | 3.95 | 0.67 | 8.01 |
| 1150 | O–Cl | 3.12 | 2.7 | 3.95 | 0.67 | 8.01 |
| 1425 | O–Cl | 3.23 | 2.6 | 4.00 | 0.67 | 8.02 |
| 300 | O–V | 2.02 | 11.6 | 2.60 | 1.43 | 5.72 |
| 575 | O–V | 2.02 | 9.7 | 2.65 | 1.44 | 5.76 |
| 850 | O–V | 1.98 | 8.5 | 2.70 | 1.45 | 5.79 |
| 1150 | O–V | 1.98 | 7.8 | 2.80 | 1.46 | 5.84 |
| 1425 | O–V | 1.98 | 6.8 | 2.75 | 1.45 | 5.81 |
| 300 | O–Sn | 2.08 | 10.1 | 3.05 | 2.00 | 4.81 |
| 575 | O–Sn | 2.08 | 8.3 | 2.95 | 1.96 | 4.71 |
| 850 | O–Sn | 2.02 | 7.2 | 2.95 | 1.96 | 4.71 |
| 1150 | O–Sn | 2.02 | 6.3 | 2.90 | 1.93 | 4.64 |
| 1425 | O–Sn | 2.02 | 5.9 | 2.95 | 1.95 | 4.68 |
| 300 | Cl–Cl | 3.12 | 19.4 | 3.55 | 2.00 | 2.00 |
| 575 | Cl–Cl | 3.12 | 15.4 | 3.70 | 2.00 | 2.00 |
| 850 | Cl–Cl | 3.12 | 10.7 | 3.85 | 2.00 | 2.00 |
| 1150 | Cl–Cl | 3.12 | 10.4 | 4.05 | 2.00 | 2.00 |
| 1425 | Cl–Cl | 3.12 | 9.1 | 4.15 | 2.00 | 2.00 |
| 300 | Cl–V | 2.53 | 4.0 | 3.25 | 1.00 | 0.33 |
| 575 | Cl–V | 2.53 | 3.3 | 3.45 | 1.00 | 0.33 |
| 850 | Cl–V | 2.53 | 2.8 | 3.40 | 1.00 | 0.33 |
| 1150 | Cl–V | 2.53 | 2.0 | 3.50 | 1.00 | 0.33 |
| 1425 | Cl–V | 2.53 | 1.7 | 3.50 | 0.99 | 0.33 |
| 300 | Cl–Sn | 2.48 | 3.3 | 2.95 | 1.00 | 0.20 |
| 575 | Cl–Sn | 2.48 | 2.6 | 2.95 | 1.00 | 0.20 |
| 850 | Cl–Sn | 2.48 | 2.1 | 2.90 | 1.01 | 0.20 |
| 1150 | Cl–Sn | 2.58 | 1.7 | 2.85 | 0.95 | 0.19 |
| 575 | V–V | 3.08 | 5.7 | 4.00 | 3.11 | 3.11 |
| 850 | V–V | 3.08 | 4.5 | 4.10 | 3.11 | 3.11 |
| 1150 | V–V | 3.12 | 4.2 | 4.15 | 3.11 | 3.11 |
| 1425 | V–V | 3.12 | 4.0 | 4.15 | 3.11 | 3.11 |
| 300 | V–Sn | 3.12 | 4.6 | 3.35 | 1.84 | 1.10 |
| 300 | Sn–Sn | 3.12 | 3.2 | 3.40 | 1.64 | 1.64 |
| 575 | Sn–Sn | 3.12 | 2.5 | 3.40 | 1.65 | 1.65 |

### Vibrational spectra

Each element's spectrum is the power of the Fourier transform of its velocities, in overlapping windows of 4 ps, with the frequencies corrected for the time step. For comparison the 756 harmonic modes of the same box were found at 0 K by finite displacements, up to 23.3 THz, and none is imaginary beyond 0.3i THz. The difference between the two is from expansion and anharmonic motion.

The spectrum of O in 1/THz, smoothed by a Gaussian of σ = 0.30 THz, up to 26.2 THz and without the empty rows:

| THz | Harmonic | 300 K | 575 K | 850 K | 1150 K | 1425 K |
| --- | --- | --- | --- | --- | --- | --- |
| 0.25 | 0.001 | 0.000 | 0.000 | 0.000 | 0.000 | 0.000 |
| 0.75 | 0.000 | 0.001 | 0.001 | 0.001 | 0.001 | 0.001 |
| 1.25 | 0.001 | 0.002 | 0.003 | 0.003 | 0.003 | 0.004 |
| 1.75 | 0.005 | 0.005 | 0.006 | 0.006 | 0.007 | 0.008 |
| 2.25 | 0.008 | 0.007 | 0.009 | 0.010 | 0.010 | 0.011 |
| 2.75 | 0.009 | 0.009 | 0.011 | 0.013 | 0.013 | 0.014 |
| 3.25 | 0.010 | 0.011 | 0.013 | 0.016 | 0.016 | 0.017 |
| 3.75 | 0.013 | 0.014 | 0.017 | 0.017 | 0.019 | 0.020 |
| 4.25 | 0.016 | 0.017 | 0.019 | 0.020 | 0.021 | 0.023 |
| 4.75 | 0.019 | 0.021 | 0.020 | 0.023 | 0.024 | 0.027 |
| 5.25 | 0.022 | 0.023 | 0.022 | 0.025 | 0.028 | 0.031 |
| 5.75 | 0.026 | 0.024 | 0.028 | 0.029 | 0.033 | 0.033 |
| 6.25 | 0.033 | 0.031 | 0.032 | 0.033 | 0.036 | 0.038 |
| 6.75 | 0.034 | 0.034 | 0.035 | 0.036 | 0.040 | 0.044 |
| 7.25 | 0.028 | 0.030 | 0.035 | 0.038 | 0.042 | 0.050 |
| 7.75 | 0.028 | 0.031 | 0.038 | 0.045 | 0.049 | 0.057 |
| 8.25 | 0.040 | 0.044 | 0.051 | 0.054 | 0.055 | 0.060 |
| 8.75 | 0.057 | 0.053 | 0.059 | 0.057 | 0.057 | 0.061 |
| 9.25 | 0.054 | 0.048 | 0.056 | 0.057 | 0.060 | 0.062 |
| 9.75 | 0.047 | 0.048 | 0.054 | 0.058 | 0.061 | 0.065 |
| 10.25 | 0.046 | 0.051 | 0.057 | 0.062 | 0.065 | 0.067 |
| 10.75 | 0.050 | 0.057 | 0.066 | 0.066 | 0.066 | 0.069 |
| 11.25 | 0.057 | 0.068 | 0.070 | 0.069 | 0.071 | 0.073 |
| 11.75 | 0.069 | 0.073 | 0.069 | 0.074 | 0.076 | 0.075 |
| 12.25 | 0.071 | 0.072 | 0.076 | 0.082 | 0.077 | 0.075 |
| 12.75 | 0.077 | 0.073 | 0.083 | 0.082 | 0.079 | 0.076 |
| 13.25 | 0.079 | 0.087 | 0.085 | 0.082 | 0.081 | 0.077 |
| 13.75 | 0.096 | 0.091 | 0.082 | 0.081 | 0.080 | 0.077 |
| 14.25 | 0.091 | 0.086 | 0.081 | 0.081 | 0.079 | 0.076 |
| 14.75 | 0.080 | 0.080 | 0.080 | 0.081 | 0.079 | 0.077 |
| 15.25 | 0.069 | 0.081 | 0.081 | 0.081 | 0.078 | 0.076 |
| 15.75 | 0.087 | 0.087 | 0.084 | 0.081 | 0.073 | 0.068 |
| 16.25 | 0.085 | 0.085 | 0.081 | 0.072 | 0.066 | 0.060 |
| 16.75 | 0.084 | 0.081 | 0.066 | 0.061 | 0.059 | 0.053 |
| 17.25 | 0.083 | 0.071 | 0.054 | 0.053 | 0.052 | 0.048 |
| 17.75 | 0.064 | 0.054 | 0.048 | 0.048 | 0.046 | 0.044 |
| 18.25 | 0.042 | 0.043 | 0.045 | 0.043 | 0.043 | 0.041 |
| 18.75 | 0.040 | 0.044 | 0.041 | 0.041 | 0.040 | 0.037 |
| 19.25 | 0.041 | 0.039 | 0.041 | 0.038 | 0.036 | 0.034 |
| 19.75 | 0.036 | 0.038 | 0.040 | 0.036 | 0.032 | 0.029 |
| 20.25 | 0.045 | 0.042 | 0.036 | 0.031 | 0.028 | 0.024 |
| 20.75 | 0.044 | 0.038 | 0.031 | 0.025 | 0.023 | 0.020 |
| 21.25 | 0.038 | 0.031 | 0.024 | 0.020 | 0.018 | 0.016 |
| 21.75 | 0.029 | 0.024 | 0.019 | 0.015 | 0.013 | 0.012 |
| 22.25 | 0.020 | 0.017 | 0.013 | 0.011 | 0.010 | 0.009 |
| 22.75 | 0.011 | 0.010 | 0.008 | 0.007 | 0.007 | 0.007 |
| 23.25 | 0.011 | 0.006 | 0.005 | 0.005 | 0.006 | 0.006 |
| 23.75 | 0.002 | 0.003 | 0.004 | 0.004 | 0.005 | 0.005 |
| 24.25 | 0.000 | 0.002 | 0.003 | 0.003 | 0.004 | 0.004 |
| 24.75 | 0.000 | 0.001 | 0.002 | 0.003 | 0.004 | 0.004 |
| 25.25 | 0.000 | 0.001 | 0.002 | 0.003 | 0.003 | 0.003 |
| 25.75 | 0.000 | 0.001 | 0.002 | 0.002 | 0.003 | 0.003 |
| 26.25 | 0.000 | 0.001 | 0.002 | 0.002 | 0.002 | 0.003 |

The spectrum of Cl in 1/THz, smoothed by a Gaussian of σ = 0.30 THz, up to 26.2 THz and without the empty rows:

| THz | Harmonic | 300 K | 575 K | 850 K | 1150 K | 1425 K |
| --- | --- | --- | --- | --- | --- | --- |
| 0.25 | 0.003 | 0.000 | 0.000 | 0.000 | 0.000 | 0.002 |
| 0.75 | 0.000 | 0.001 | 0.001 | 0.001 | 0.002 | 0.004 |
| 1.25 | 0.002 | 0.004 | 0.005 | 0.006 | 0.008 | 0.012 |
| 1.75 | 0.020 | 0.018 | 0.022 | 0.020 | 0.025 | 0.031 |
| 2.25 | 0.085 | 0.074 | 0.075 | 0.057 | 0.059 | 0.070 |
| 2.75 | 0.147 | 0.150 | 0.145 | 0.158 | 0.143 | 0.157 |
| 3.25 | 0.251 | 0.247 | 0.216 | 0.248 | 0.245 | 0.243 |
| 3.75 | 0.234 | 0.225 | 0.218 | 0.219 | 0.240 | 0.237 |
| 4.25 | 0.151 | 0.171 | 0.185 | 0.179 | 0.209 | 0.185 |
| 4.75 | 0.130 | 0.130 | 0.156 | 0.128 | 0.148 | 0.129 |
| 5.25 | 0.031 | 0.042 | 0.059 | 0.063 | 0.086 | 0.093 |
| 5.75 | 0.017 | 0.031 | 0.052 | 0.071 | 0.095 | 0.107 |
| 6.25 | 0.053 | 0.097 | 0.123 | 0.138 | 0.137 | 0.151 |
| 6.75 | 0.206 | 0.225 | 0.222 | 0.194 | 0.153 | 0.155 |
| 7.25 | 0.252 | 0.214 | 0.191 | 0.174 | 0.130 | 0.124 |
| 7.75 | 0.144 | 0.139 | 0.124 | 0.116 | 0.089 | 0.077 |
| 8.25 | 0.069 | 0.083 | 0.059 | 0.060 | 0.059 | 0.049 |
| 8.75 | 0.095 | 0.050 | 0.034 | 0.036 | 0.037 | 0.034 |
| 9.25 | 0.049 | 0.024 | 0.022 | 0.026 | 0.025 | 0.025 |
| 9.75 | 0.011 | 0.013 | 0.015 | 0.017 | 0.019 | 0.018 |
| 10.25 | 0.006 | 0.009 | 0.012 | 0.013 | 0.015 | 0.015 |
| 10.75 | 0.005 | 0.007 | 0.009 | 0.012 | 0.013 | 0.014 |
| 11.25 | 0.004 | 0.007 | 0.009 | 0.011 | 0.010 | 0.013 |
| 11.75 | 0.004 | 0.006 | 0.008 | 0.009 | 0.008 | 0.009 |
| 12.25 | 0.004 | 0.005 | 0.006 | 0.007 | 0.007 | 0.007 |
| 12.75 | 0.004 | 0.003 | 0.004 | 0.005 | 0.006 | 0.006 |
| 13.25 | 0.002 | 0.003 | 0.004 | 0.004 | 0.005 | 0.005 |
| 13.75 | 0.002 | 0.003 | 0.003 | 0.004 | 0.004 | 0.004 |
| 14.25 | 0.002 | 0.002 | 0.003 | 0.003 | 0.004 | 0.004 |
| 14.75 | 0.002 | 0.002 | 0.002 | 0.003 | 0.003 | 0.003 |
| 15.25 | 0.002 | 0.002 | 0.002 | 0.003 | 0.003 | 0.003 |
| 15.75 | 0.002 | 0.002 | 0.002 | 0.002 | 0.002 | 0.003 |
| 16.25 | 0.001 | 0.002 | 0.002 | 0.002 | 0.002 | 0.002 |
| 16.75 | 0.001 | 0.002 | 0.002 | 0.002 | 0.002 | 0.002 |
| 17.25 | 0.002 | 0.002 | 0.001 | 0.001 | 0.002 | 0.002 |
| 17.75 | 0.002 | 0.001 | 0.001 | 0.001 | 0.001 | 0.001 |
| 18.25 | 0.001 | 0.001 | 0.001 | 0.001 | 0.001 | 0.001 |
| 18.75 | 0.001 | 0.001 | 0.001 | 0.001 | 0.001 | 0.001 |
| 19.25 | 0.001 | 0.001 | 0.001 | 0.001 | 0.001 | 0.001 |
| 19.75 | 0.001 | 0.001 | 0.001 | 0.001 | 0.000 | 0.000 |
| 20.25 | 0.001 | 0.000 | 0.000 | 0.000 | 0.000 | 0.000 |

The spectrum of V in 1/THz, smoothed by a Gaussian of σ = 0.30 THz, up to 26.2 THz and without the empty rows:

| THz | Harmonic | 300 K | 575 K | 850 K | 1150 K | 1425 K |
| --- | --- | --- | --- | --- | --- | --- |
| 0.25 | 0.004 | 0.001 | 0.001 | 0.001 | 0.001 | 0.001 |
| 0.75 | 0.000 | 0.003 | 0.004 | 0.004 | 0.004 | 0.004 |
| 1.25 | 0.004 | 0.008 | 0.013 | 0.012 | 0.015 | 0.014 |
| 1.75 | 0.018 | 0.018 | 0.027 | 0.026 | 0.028 | 0.029 |
| 2.25 | 0.024 | 0.024 | 0.033 | 0.034 | 0.037 | 0.040 |
| 2.75 | 0.028 | 0.028 | 0.037 | 0.043 | 0.047 | 0.050 |
| 3.25 | 0.032 | 0.035 | 0.046 | 0.054 | 0.056 | 0.062 |
| 3.75 | 0.043 | 0.044 | 0.057 | 0.065 | 0.069 | 0.077 |
| 4.25 | 0.062 | 0.063 | 0.073 | 0.082 | 0.089 | 0.101 |
| 4.75 | 0.084 | 0.096 | 0.089 | 0.101 | 0.104 | 0.117 |
| 5.25 | 0.109 | 0.108 | 0.096 | 0.106 | 0.113 | 0.115 |
| 5.75 | 0.106 | 0.100 | 0.104 | 0.112 | 0.114 | 0.109 |
| 6.25 | 0.109 | 0.109 | 0.106 | 0.113 | 0.111 | 0.105 |
| 6.75 | 0.103 | 0.107 | 0.099 | 0.103 | 0.099 | 0.099 |
| 7.25 | 0.093 | 0.090 | 0.098 | 0.091 | 0.088 | 0.095 |
| 7.75 | 0.082 | 0.080 | 0.086 | 0.084 | 0.089 | 0.090 |
| 8.25 | 0.082 | 0.083 | 0.088 | 0.084 | 0.090 | 0.089 |
| 8.75 | 0.095 | 0.090 | 0.096 | 0.085 | 0.090 | 0.089 |
| 9.25 | 0.086 | 0.084 | 0.091 | 0.086 | 0.090 | 0.088 |
| 9.75 | 0.088 | 0.092 | 0.091 | 0.089 | 0.089 | 0.090 |
| 10.25 | 0.090 | 0.103 | 0.095 | 0.093 | 0.086 | 0.082 |
| 10.75 | 0.097 | 0.102 | 0.090 | 0.084 | 0.072 | 0.067 |
| 11.25 | 0.095 | 0.092 | 0.079 | 0.069 | 0.060 | 0.055 |
| 11.75 | 0.087 | 0.076 | 0.062 | 0.055 | 0.051 | 0.046 |
| 12.25 | 0.058 | 0.053 | 0.049 | 0.046 | 0.042 | 0.037 |
| 12.75 | 0.040 | 0.035 | 0.040 | 0.038 | 0.036 | 0.031 |
| 13.25 | 0.029 | 0.034 | 0.036 | 0.033 | 0.031 | 0.027 |
| 13.75 | 0.034 | 0.035 | 0.030 | 0.028 | 0.027 | 0.024 |
| 14.25 | 0.033 | 0.030 | 0.025 | 0.024 | 0.024 | 0.022 |
| 14.75 | 0.024 | 0.023 | 0.021 | 0.021 | 0.020 | 0.020 |
| 15.25 | 0.019 | 0.021 | 0.019 | 0.019 | 0.017 | 0.017 |
| 15.75 | 0.022 | 0.019 | 0.017 | 0.016 | 0.015 | 0.014 |
| 16.25 | 0.017 | 0.016 | 0.015 | 0.013 | 0.013 | 0.012 |
| 16.75 | 0.013 | 0.015 | 0.013 | 0.011 | 0.011 | 0.010 |
| 17.25 | 0.015 | 0.014 | 0.010 | 0.009 | 0.009 | 0.009 |
| 17.75 | 0.013 | 0.011 | 0.008 | 0.008 | 0.008 | 0.008 |
| 18.25 | 0.008 | 0.008 | 0.007 | 0.007 | 0.007 | 0.007 |
| 18.75 | 0.006 | 0.007 | 0.006 | 0.006 | 0.006 | 0.006 |
| 19.25 | 0.006 | 0.006 | 0.006 | 0.005 | 0.005 | 0.005 |
| 19.75 | 0.006 | 0.005 | 0.005 | 0.005 | 0.005 | 0.005 |
| 20.25 | 0.005 | 0.005 | 0.005 | 0.004 | 0.004 | 0.004 |
| 20.75 | 0.005 | 0.005 | 0.004 | 0.004 | 0.004 | 0.004 |
| 21.25 | 0.004 | 0.005 | 0.004 | 0.004 | 0.003 | 0.003 |
| 21.75 | 0.005 | 0.004 | 0.004 | 0.003 | 0.003 | 0.003 |
| 22.25 | 0.003 | 0.004 | 0.003 | 0.002 | 0.002 | 0.002 |
| 22.75 | 0.003 | 0.004 | 0.002 | 0.002 | 0.002 | 0.002 |
| 23.25 | 0.006 | 0.003 | 0.002 | 0.002 | 0.002 | 0.002 |
| 23.75 | 0.001 | 0.001 | 0.001 | 0.001 | 0.001 | 0.001 |
| 24.25 | 0.000 | 0.001 | 0.001 | 0.001 | 0.001 | 0.001 |
| 24.75 | 0.000 | 0.000 | 0.001 | 0.001 | 0.001 | 0.001 |
| 25.25 | 0.000 | 0.000 | 0.001 | 0.001 | 0.001 | 0.001 |
| 25.75 | 0.000 | 0.000 | 0.001 | 0.001 | 0.001 | 0.001 |
| 26.25 | 0.000 | 0.000 | 0.000 | 0.001 | 0.001 | 0.001 |

The spectrum of Sn in 1/THz, smoothed by a Gaussian of σ = 0.30 THz, up to 26.2 THz and without the empty rows:

| THz | Harmonic | 300 K | 575 K | 850 K | 1150 K | 1425 K |
| --- | --- | --- | --- | --- | --- | --- |
| 0.25 | 0.010 | 0.001 | 0.001 | 0.001 | 0.002 | 0.003 |
| 0.75 | 0.001 | 0.005 | 0.008 | 0.012 | 0.017 | 0.023 |
| 1.25 | 0.027 | 0.041 | 0.056 | 0.069 | 0.089 | 0.093 |
| 1.75 | 0.133 | 0.122 | 0.151 | 0.156 | 0.181 | 0.179 |
| 2.25 | 0.177 | 0.164 | 0.189 | 0.200 | 0.199 | 0.210 |
| 2.75 | 0.202 | 0.176 | 0.187 | 0.212 | 0.184 | 0.197 |
| 3.25 | 0.185 | 0.177 | 0.179 | 0.189 | 0.183 | 0.188 |
| 3.75 | 0.176 | 0.189 | 0.197 | 0.179 | 0.187 | 0.185 |
| 4.25 | 0.202 | 0.202 | 0.199 | 0.176 | 0.171 | 0.164 |
| 4.75 | 0.172 | 0.183 | 0.159 | 0.149 | 0.141 | 0.135 |
| 5.25 | 0.133 | 0.140 | 0.114 | 0.110 | 0.110 | 0.100 |
| 5.75 | 0.089 | 0.087 | 0.079 | 0.077 | 0.076 | 0.072 |
| 6.25 | 0.059 | 0.063 | 0.059 | 0.059 | 0.059 | 0.058 |
| 6.75 | 0.045 | 0.052 | 0.050 | 0.050 | 0.050 | 0.052 |
| 7.25 | 0.040 | 0.043 | 0.047 | 0.046 | 0.043 | 0.046 |
| 7.75 | 0.038 | 0.043 | 0.042 | 0.041 | 0.039 | 0.038 |
| 8.25 | 0.036 | 0.038 | 0.034 | 0.031 | 0.032 | 0.030 |
| 8.75 | 0.031 | 0.029 | 0.029 | 0.025 | 0.027 | 0.025 |
| 9.25 | 0.024 | 0.023 | 0.024 | 0.023 | 0.024 | 0.022 |
| 9.75 | 0.020 | 0.021 | 0.021 | 0.022 | 0.022 | 0.022 |
| 10.25 | 0.019 | 0.023 | 0.020 | 0.022 | 0.022 | 0.020 |
| 10.75 | 0.021 | 0.024 | 0.021 | 0.021 | 0.018 | 0.017 |
| 11.25 | 0.021 | 0.023 | 0.019 | 0.017 | 0.014 | 0.014 |
| 11.75 | 0.019 | 0.018 | 0.014 | 0.012 | 0.011 | 0.011 |
| 12.25 | 0.013 | 0.012 | 0.010 | 0.010 | 0.009 | 0.009 |
| 12.75 | 0.010 | 0.008 | 0.008 | 0.008 | 0.008 | 0.008 |
| 13.25 | 0.006 | 0.007 | 0.008 | 0.007 | 0.008 | 0.007 |
| 13.75 | 0.008 | 0.008 | 0.007 | 0.007 | 0.007 | 0.007 |
| 14.25 | 0.007 | 0.007 | 0.006 | 0.006 | 0.006 | 0.006 |
| 14.75 | 0.005 | 0.006 | 0.005 | 0.006 | 0.006 | 0.006 |
| 15.25 | 0.005 | 0.006 | 0.005 | 0.006 | 0.006 | 0.006 |
| 15.75 | 0.005 | 0.007 | 0.006 | 0.006 | 0.006 | 0.005 |
| 16.25 | 0.006 | 0.007 | 0.006 | 0.006 | 0.005 | 0.005 |
| 16.75 | 0.007 | 0.008 | 0.006 | 0.005 | 0.005 | 0.004 |
| 17.25 | 0.007 | 0.007 | 0.005 | 0.005 | 0.004 | 0.004 |
| 17.75 | 0.005 | 0.005 | 0.004 | 0.004 | 0.004 | 0.004 |
| 18.25 | 0.004 | 0.004 | 0.004 | 0.003 | 0.003 | 0.003 |
| 18.75 | 0.003 | 0.004 | 0.003 | 0.003 | 0.003 | 0.003 |
| 19.25 | 0.003 | 0.003 | 0.003 | 0.003 | 0.003 | 0.003 |
| 19.75 | 0.003 | 0.003 | 0.003 | 0.003 | 0.002 | 0.002 |
| 20.25 | 0.003 | 0.003 | 0.002 | 0.002 | 0.002 | 0.002 |
| 20.75 | 0.003 | 0.002 | 0.002 | 0.002 | 0.002 | 0.002 |
| 21.25 | 0.002 | 0.002 | 0.002 | 0.001 | 0.001 | 0.001 |
| 21.75 | 0.002 | 0.001 | 0.001 | 0.001 | 0.001 | 0.001 |
| 22.25 | 0.001 | 0.001 | 0.001 | 0.001 | 0.001 | 0.001 |
| 22.75 | 0.000 | 0.000 | 0.000 | 0.001 | 0.001 | 0.001 |
| 23.25 | 0.000 | 0.000 | 0.000 | 0.000 | 0.001 | 0.001 |
| 23.75 | 0.000 | 0.000 | 0.000 | 0.000 | 0.000 | 0.001 |

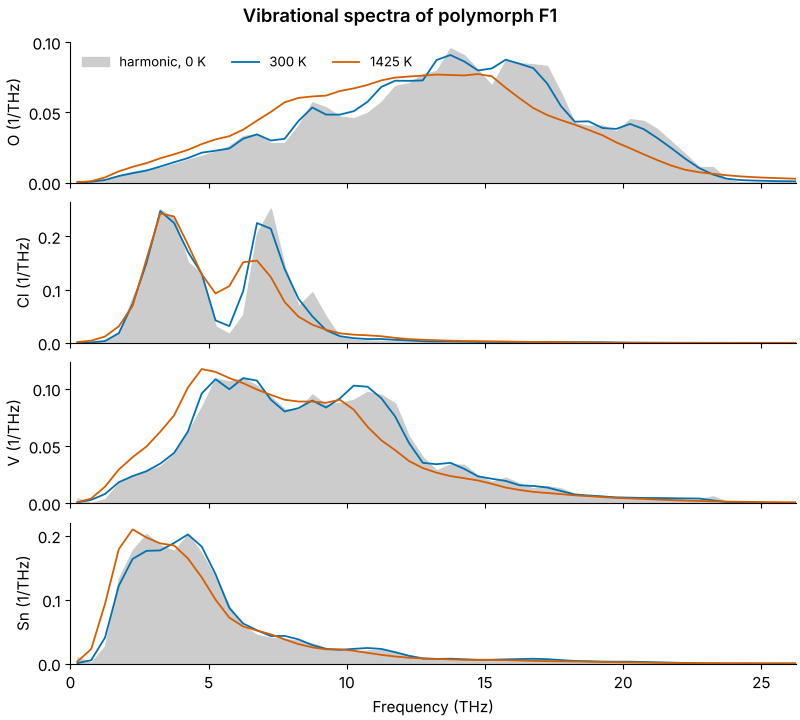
Each element's vibrational spectrum in polymorph F1, from its velocities at 300 and 1425 K, over the harmonic spectrum of the same box at 0 K (grey). Each curve has an area of 1.

Each element's mean frequency is the first moment of its spectrum before smoothing, from 0.2 THz to a quarter above the highest harmonic mode. Broad tails count in it, so it can rise while the peaks fall. The table has it in THz, with the error from the scatter between parts of the run, and its change from the harmonic one.

| Element | Harmonic | 300 K | 575 K | 850 K | 1150 K | 1425 K |
| --- | --- | --- | --- | --- | --- | --- |
| O | 13.70 | 13.58 ± 0.05 (−0.9%) | 13.22 ± 0.03 (−3.5%) | 12.99 ± 0.02 (−5.2%) | 12.81 ± 0.05 (−6.5%) | 12.54 ± 0.04 (−8.5%) |
| Cl | 5.56 | 5.52 ± 0.08 (−0.7%) | 5.50 ± 0.07 (−1.1%) | 5.51 ± 0.03 (−0.8%) | 5.39 ± 0.01 (−3.0%) | 5.34 ± 0.04 (−3.9%) |
| V | 8.95 | 8.90 ± 0.07 (−0.5%) | 8.57 ± 0.05 (−4.2%) | 8.35 ± 0.03 (−6.6%) | 8.20 ± 0.03 (−8.3%) | 8.02 ± 0.04 (−10.4%) |
| Sn | 5.11 | 5.26 ± 0.03 (+3.0%) | 5.00 ± 0.04 (−2.1%) | 4.89 ± 0.11 (−4.2%) | 4.82 ± 0.05 (−5.6%) | 4.73 ± 0.03 (−7.5%) |

In the heating the potential warned, for 90% of the configurations, that its answers are less reliable.

In the runs beside the melt the potential warned, for 17% of the configurations, that its answers are less reliable.

In the runs at fixed temperatures the potential warned, for 100% of the configurations, that its answers are less reliable.

## Valence photoemission of V3Sn5ClO12, polymorph F1

An X-ray ejects a valence electron from close to a nucleus, where its orbital is much as in the free atom. So the spectrum is the density of filled states, with each element's s, p, d and f parts weighted by that atomic shell's cross-section: I(E) = Σ (σ/s) × D(E), with s the share that is explained below. The weights fall at different rates as the photons harden, so two photon energies tell the orbitals apart.

The states are from r²SCAN, at a cutoff of 500 eV, on the structure that r²SCAN+rVV10 relaxed, and are repeated in LAK, a meta-GGA of another design, for an error bar. Their energies are Kohn–Sham levels, which put localised bands at too small a binding energy. Spin–orbit splitting, satellites, lifetimes and the angle of emission are left out. Spectra are broadened to 0.6 eV at half height.

A cross-section is for a whole electron, while D(E) counts only the part of each state that lies inside the atoms' spheres. So each cross-section is divided by the share of the free atom's orbital that lies inside the same sphere. That is rough where the share is small, as for a cation's empty outer shells.

Nothing bound by more than 34 eV is shown.

Ordering of polymorph F1: F1-1, Cm, 63 atoms, standing for orderings with 93% of the polymorph's weight at 300 K. Taken as metals: V3Sn5ClO12, V2O3, Sn.

Spins in F1-1 are parallel (ferromagnetic), the lowest order found in this cell; in V2O3 are parallel (ferromagnetic), as relaxed, which need not be the lowest order. No phase here has a Hubbard U.

They made up the lowest mixture of competing phases at 0 K in the learned potential of the structure search. DFT may favour another mixture, so a sample that split could hold other phases, with other spectra.

The cross-sections are calculated for free atoms in their ground configurations, in the Hartree–Fock–Slater model, without relativity. For each electron of a shell l they are σ = (4π²αω/3)[l R(l − 1)² + (l + 1) R(l + 1)²]/(2l + 1), with R the radial dipole integral to the continuum. Each orbital is given the cross-section of the element's outermost shell of that kind. Where the filled s or p shell beneath is in the valence too, states within 6 eV of that deep band's peak are given the deep shell's cross-section instead. A d or f part with no such shell in the valence is mostly the neighbours' tails, and gets no weight.

| Shell | Level in the free atom (eV) | Barns per electron at 1.5 keV | Barns per electron at 6 keV | Radius set for the sphere (Å) | Share inside it |
| --- | --- | --- | --- | --- | --- |
| O 2s | -29.2 | 934 | 18.3 | 0.85 | 0.85 |
| O 2p | -14.2 | 63.5 | 0.31 | 0.85 | 0.778 |
| Cl 3s | -24.7 | 1230 | 44.4 | 1.1 | 0.851 |
| Cl 3p | -12.3 | 378 | 3.89 | 1.1 | 0.719 |
| V 4s | -6.6 | 262 | 11.9 | 1.45 | 0.361 |
| V 4p | -3.5 | 66.4 | 1 | 1.45 | 0.122 |
| V 3d | -9.8 | 137 | 0.454 | 1.45 | 0.957 |
| Sn 5s | -12.5 | 621 | 42.6 | 1.39 | 0.665 |
| Sn 5p | -6.0 | 393 | 17.3 | 1.39 | 0.398 |
| Sn 4d | -34.4 | 3640 | 48 | 1.39 | 0.995 |

### V3Sn5ClO12, polymorph F1, ordering F1-1

In r²SCAN, on a 5×5×3 mesh, the Fermi level is at 6.4539 eV. The settings and the last cycles are below, and then, as a sample of VASP's projections, those of the highest filled band of spin up at the first k-point. The atoms are 36 O, 3 Cl, 9 V, 15 Sn, in that order.

```
ENCUT = 500
ISMEAR = 0
SIGMA = 0.1
ISPIN = 2
METAGGA = R2SCAN
LORBIT = 1
RWIGS = 0.85 1.1 1.45 1.39

       N       E                     dE             d eps       ncg     rms          rms(c)
DAV:  23    -0.873648547378E+03   -0.65879E-04   -0.21380E-04 49860   0.133E-01    0.491E-02
DAV:  24    -0.873648563768E+03   -0.16389E-04   -0.16755E-04 49620   0.129E-01
   1 F= -.87364856E+03 E0= -.87362024E+03  d E =-.566496E-01  mag=    15.2089

band   289 # energy    6.38969426 # occ.  0.81815647
ion      s     py     pz     px    dxy    dyz    dz2    dxz  x2-y2  fy3x2   fxyz   fyz2    fz3   fxz2   fzx2    fx3    tot
    1  0.000  0.000  0.000  0.000  0.000  0.000  0.000  0.000  0.000  0.000  0.000  0.000  0.000  0.000  0.000  0.000  0.000
    2  0.000  0.001  0.003  0.001  0.000  0.000  0.000  0.000  0.000  0.000  0.000  0.000  0.000  0.000  0.000  0.000  0.005
    3  0.000  0.000  0.000  0.000  0.000  0.000  0.000  0.000  0.000  0.000  0.000  0.000  0.000  0.000  0.000  0.000  0.001
    4  0.000  0.000  0.000  0.000  0.000  0.000  0.000  0.000  0.000  0.000  0.000  0.000  0.000  0.000  0.000  0.000  0.001
    5  0.000  0.003  0.000  0.001  0.000  0.000  0.000  0.000  0.000  0.000  0.000  0.000  0.000  0.000  0.000  0.000  0.004
    6  0.000  0.003  0.000  0.001  0.000  0.000  0.000  0.000  0.000  0.000  0.000  0.000  0.000  0.000  0.000  0.000  0.004
    7  0.000  0.001  0.003  0.012  0.000  0.000  0.000  0.000  0.000  0.000  0.000  0.000  0.000  0.000  0.000  0.000  0.016
    8  0.000  0.012  0.000  0.003  0.000  0.000  0.000  0.000  0.000  0.000  0.000  0.000  0.000  0.000  0.000  0.000  0.016
    9  0.000  0.000  0.000  0.000  0.000  0.000  0.000  0.000  0.000  0.000  0.000  0.000  0.000  0.000  0.000  0.000  0.000
   10  0.000  0.000  0.001  0.000  0.000  0.000  0.000  0.000  0.000  0.000  0.000  0.000  0.000  0.000  0.000  0.000  0.002
   11  0.000  0.000  0.000  0.000  0.000  0.000  0.000  0.000  0.000  0.000  0.000  0.000  0.000  0.000  0.000  0.000  0.000
   12  0.000  0.001  0.000  0.000  0.000  0.000  0.000  0.000  0.000  0.000  0.000  0.000  0.000  0.000  0.000  0.000  0.001
   13  0.000  0.000  0.000  0.000  0.000  0.000  0.000  0.000  0.000  0.000  0.000  0.000  0.000  0.000  0.000  0.000  0.000
   14  0.000  0.001  0.000  0.000  0.000  0.000  0.000  0.000  0.000  0.000  0.000  0.000  0.000  0.000  0.000  0.000  0.001
   15  0.000  0.002  0.000  0.001  0.000  0.000  0.000  0.000  0.000  0.000  0.000  0.000  0.000  0.000  0.000  0.000  0.003
   16  0.000  0.000  0.000  0.000  0.000  0.000  0.000  0.000  0.000  0.000  0.000  0.000  0.000  0.000  0.000  0.000  0.000
   17  0.000  0.001  0.001  0.003  0.000  0.000  0.000  0.000  0.000  0.000  0.000  0.000  0.000  0.000  0.000  0.000  0.006
   18  0.000  0.000  0.000  0.000  0.000  0.000  0.000  0.000  0.000  0.000  0.000  0.000  0.000  0.000  0.000  0.000  0.000
   19  0.000  0.000  0.000  0.000  0.000  0.000  0.000  0.000  0.000  0.000  0.000  0.000  0.000  0.000  0.000  0.000  0.000
   20  0.000  0.003  0.000  0.000  0.000  0.000  0.000  0.000  0.000  0.000  0.000  0.000  0.000  0.000  0.000  0.000  0.004
   21  0.000  0.000  0.000  0.000  0.000  0.000  0.000  0.000  0.000  0.000  0.000  0.000  0.000  0.000  0.000  0.000  0.000
   22  0.000  0.000  0.001  0.000  0.000  0.000  0.000  0.000  0.000  0.000  0.000  0.000  0.000  0.000  0.000  0.000  0.002
   23  0.000  0.000  0.000  0.000  0.000  0.000  0.000  0.000  0.000  0.000  0.000  0.000  0.000  0.000  0.000  0.000  0.000
   24  0.000  0.000  0.001  0.004  0.000  0.000  0.000  0.000  0.000  0.000  0.000  0.000  0.000  0.000  0.000  0.000  0.006
   25  0.000  0.000  0.000  0.000  0.000  0.000  0.000  0.000  0.000  0.000  0.000  0.000  0.000  0.000  0.000  0.000  0.000
   26  0.000  0.002  0.002  0.001  0.000  0.000  0.000  0.000  0.000  0.000  0.000  0.000  0.000  0.000  0.000  0.000  0.005
   27  0.000  0.000  0.000  0.000  0.000  0.000  0.000  0.000  0.000  0.000  0.000  0.000  0.000  0.000  0.000  0.000  0.001
   28  0.000  0.000  0.000  0.000  0.000  0.000  0.000  0.000  0.000  0.000  0.000  0.000  0.000  0.000  0.000  0.000  0.001
   29  0.000  0.004  0.001  0.000  0.000  0.000  0.000  0.000  0.000  0.000  0.000  0.000  0.000  0.000  0.000  0.000  0.005
   30  0.000  0.000  0.000  0.000  0.000  0.000  0.000  0.000  0.000  0.000  0.000  0.000  0.000  0.000  0.000  0.000  0.000
   31  0.000  0.009  0.004  0.006  0.000  0.000  0.000  0.000  0.000  0.000  0.000  0.000  0.000  0.000  0.000  0.000  0.019
   32  0.000  0.000  0.000  0.004  0.000  0.000  0.000  0.000  0.000  0.000  0.000  0.000  0.000  0.000  0.000  0.000  0.005
   33  0.000  0.001  0.000  0.000  0.000  0.000  0.000  0.000  0.000  0.000  0.000  0.000  0.000  0.000  0.000  0.000  0.001
   34  0.000  0.002  0.000  0.001  0.000  0.000  0.000  0.000  0.000  0.000  0.000  0.000  0.000  0.000  0.000  0.000  0.003
   35  0.000  0.002  0.000  0.001  0.000  0.000  0.000  0.000  0.000  0.000  0.000  0.000  0.000  0.000  0.000  0.000  0.003
   36  0.000  0.002  0.002  0.002  0.000  0.000  0.000  0.000  0.000  0.000  0.000  0.000  0.000  0.000  0.000  0.000  0.006
   37  0.000  0.000  0.000  0.000  0.000  0.000  0.000  0.000  0.000  0.000  0.000  0.000  0.000  0.000  0.000  0.000  0.000
   38  0.000  0.000  0.000  0.000  0.000  0.000  0.000  0.000  0.000  0.000  0.000  0.000  0.000  0.000  0.000  0.000  0.000
   39  0.000  0.000  0.000  0.000  0.000  0.000  0.000  0.000  0.000  0.000  0.000  0.000  0.000  0.000  0.000  0.000  0.000
   40  0.000  0.000  0.000  0.000  0.000  0.000  0.000  0.000  0.001  0.000  0.000  0.000  0.000  0.000  0.000  0.000  0.001
   41  0.000  0.001  0.000  0.000  0.048  0.188  0.003  0.076  0.194  0.000  0.000  0.000  0.000  0.000  0.000  0.000  0.511
   42  0.000  0.000  0.000  0.000  0.000  0.000  0.000  0.000  0.001  0.000  0.000  0.000  0.000  0.000  0.000  0.000  0.002
   43  0.000  0.000  0.000  0.000  0.007  0.051  0.000  0.023  0.027  0.000  0.000  0.000  0.000  0.000  0.000  0.000  0.108
   44  0.000  0.000  0.000  0.000  0.008  0.001  0.021  0.007  0.000  0.000  0.000  0.000  0.000  0.000  0.000  0.000  0.037
   45  0.000  0.000  0.000  0.000  0.000  0.012  0.021  0.000  0.004  0.000  0.000  0.000  0.000  0.000  0.000  0.000  0.038
   46  0.000  0.000  0.000  0.000  0.000  0.002  0.000  0.001  0.000  0.000  0.000  0.000  0.000  0.000  0.000  0.000  0.003
   47  0.000  0.000  0.000  0.000  0.004  0.005  0.021  0.005  0.004  0.000  0.000  0.000  0.000  0.000  0.000  0.000  0.040
   48  0.000  0.000  0.000  0.000  0.003  0.001  0.024  0.011  0.001  0.000  0.000  0.000  0.000  0.000  0.000  0.000  0.043
   49  0.002  0.001  0.000  0.000  0.000  0.000  0.000  0.000  0.000  0.000  0.000  0.000  0.000  0.000  0.000  0.000  0.003
   50  0.000  0.000  0.000  0.000  0.000  0.000  0.000  0.000  0.000  0.000  0.000  0.000  0.000  0.000  0.000  0.000  0.000
   51  0.000  0.000  0.000  0.000  0.000  0.000  0.000  0.000  0.000  0.000  0.000  0.000  0.000  0.000  0.000  0.000  0.001
   52  0.000  0.000  0.000  0.000  0.000  0.000  0.000  0.000  0.000  0.000  0.000  0.000  0.000  0.000  0.000  0.000  0.001
   53  0.000  0.000  0.001  0.000  0.000  0.000  0.000  0.000  0.000  0.000  0.000  0.000  0.000  0.000  0.000  0.000  0.001
   54  0.000  0.000  0.000  0.000  0.000  0.000  0.000  0.000  0.000  0.000  0.000  0.000  0.000  0.000  0.000  0.000  0.000
   55  0.001  0.002  0.000  0.000  0.000  0.000  0.000  0.000  0.001  0.000  0.000  0.000  0.000  0.000  0.000  0.000  0.004
   56  0.000  0.001  0.000  0.000  0.000  0.000  0.000  0.000  0.000  0.000  0.000  0.000  0.000  0.000  0.000  0.000  0.001
   57  0.000  0.000  0.000  0.000  0.000  0.000  0.000  0.000  0.000  0.000  0.000  0.000  0.000  0.000  0.000  0.000  0.000
   58  0.001  0.000  0.000  0.001  0.000  0.000  0.000  0.000  0.000  0.000  0.000  0.000  0.000  0.000  0.000  0.000  0.003
   59  0.000  0.001  0.000  0.000  0.000  0.000  0.000  0.000  0.000  0.000  0.000  0.000  0.000  0.000  0.000  0.000  0.001
   60  0.001  0.000  0.000  0.001  0.000  0.000  0.000  0.000  0.001  0.000  0.000  0.000  0.000  0.000  0.000  0.000  0.004
   61  0.000  0.000  0.000  0.000  0.000  0.000  0.000  0.000  0.000  0.000  0.000  0.000  0.000  0.000  0.000  0.000  0.001
   62  0.000  0.000  0.001  0.000  0.000  0.000  0.000  0.000  0.000  0.000  0.000  0.000  0.000  0.000  0.000  0.000  0.001
   63  0.000  0.000  0.000  0.000  0.000  0.000  0.000  0.000  0.000  0.000  0.000  0.000  0.000  0.000  0.000  0.000  0.000
tot    0.006  0.059  0.027  0.048  0.071  0.263  0.092  0.125  0.236  0.000  0.000  0.001  0.000  0.000  0.001  0.001  0.930
```

In LAK, on a 5×5×3 mesh, the Fermi level is at 6.6986 eV. The settings and the last cycles are below, and then, as a sample of VASP's projections, those of the highest filled band of spin up at the first k-point. The atoms are 36 O, 3 Cl, 9 V, 15 Sn, in that order.

```
ENCUT = 500
ISMEAR = 0
SIGMA = 0.1
ISPIN = 2
METAGGA = LAK
LORBIT = 1
RWIGS = 0.85 1.1 1.45 1.39

       N       E                     dE             d eps       ncg     rms          rms(c)
DAV:  22     0.972676240492E+02   -0.15850E-03   -0.11530E-03 82620   0.286E-01    0.128E-01
DAV:  23     0.972676213159E+02   -0.27333E-05   -0.59277E-04 61950   0.207E-01
   1 F= 0.97267621E+02 E0= 0.97292744E+02  d E =-.502463E-01  mag=    15.3477

band   289 # energy    6.61492319 # occ.  0.88160870
ion      s     py     pz     px    dxy    dyz    dz2    dxz  x2-y2  fy3x2   fxyz   fyz2    fz3   fxz2   fzx2    fx3    tot
    1  0.000  0.000  0.000  0.000  0.000  0.000  0.000  0.000  0.000  0.000  0.000  0.000  0.000  0.000  0.000  0.000  0.000
    2  0.000  0.001  0.003  0.001  0.000  0.000  0.000  0.000  0.000  0.000  0.000  0.000  0.000  0.000  0.000  0.000  0.005
    3  0.000  0.000  0.000  0.000  0.000  0.000  0.000  0.000  0.000  0.000  0.000  0.000  0.000  0.000  0.000  0.000  0.001
    4  0.000  0.000  0.000  0.000  0.000  0.000  0.000  0.000  0.000  0.000  0.000  0.000  0.000  0.000  0.000  0.000  0.000
    5  0.000  0.003  0.000  0.001  0.000  0.000  0.000  0.000  0.000  0.000  0.000  0.000  0.000  0.000  0.000  0.000  0.005
    6  0.000  0.003  0.000  0.001  0.000  0.000  0.000  0.000  0.000  0.000  0.000  0.000  0.000  0.000  0.000  0.000  0.004
    7  0.000  0.001  0.003  0.013  0.000  0.000  0.000  0.000  0.000  0.000  0.000  0.000  0.000  0.000  0.000  0.000  0.018
    8  0.000  0.013  0.000  0.003  0.000  0.000  0.000  0.000  0.000  0.000  0.000  0.000  0.000  0.000  0.000  0.000  0.017
    9  0.000  0.000  0.000  0.000  0.000  0.000  0.000  0.000  0.000  0.000  0.000  0.000  0.000  0.000  0.000  0.000  0.000
   10  0.000  0.000  0.001  0.000  0.000  0.000  0.000  0.000  0.000  0.000  0.000  0.000  0.000  0.000  0.000  0.000  0.001
   11  0.000  0.000  0.000  0.000  0.000  0.000  0.000  0.000  0.000  0.000  0.000  0.000  0.000  0.000  0.000  0.000  0.000
   12  0.000  0.001  0.000  0.000  0.000  0.000  0.000  0.000  0.000  0.000  0.000  0.000  0.000  0.000  0.000  0.000  0.001
   13  0.000  0.000  0.000  0.000  0.000  0.000  0.000  0.000  0.000  0.000  0.000  0.000  0.000  0.000  0.000  0.000  0.000
   14  0.000  0.001  0.000  0.000  0.000  0.000  0.000  0.000  0.000  0.000  0.000  0.000  0.000  0.000  0.000  0.000  0.002
   15  0.000  0.002  0.000  0.001  0.000  0.000  0.000  0.000  0.000  0.000  0.000  0.000  0.000  0.000  0.000  0.000  0.003
   16  0.000  0.000  0.000  0.000  0.000  0.000  0.000  0.000  0.000  0.000  0.000  0.000  0.000  0.000  0.000  0.000  0.000
   17  0.000  0.001  0.001  0.004  0.000  0.000  0.000  0.000  0.000  0.000  0.000  0.000  0.000  0.000  0.000  0.000  0.006
   18  0.000  0.000  0.000  0.000  0.000  0.000  0.000  0.000  0.000  0.000  0.000  0.000  0.000  0.000  0.000  0.000  0.000
   19  0.000  0.000  0.000  0.000  0.000  0.000  0.000  0.000  0.000  0.000  0.000  0.000  0.000  0.000  0.000  0.000  0.000
   20  0.000  0.003  0.000  0.000  0.000  0.000  0.000  0.000  0.000  0.000  0.000  0.000  0.000  0.000  0.000  0.000  0.003
   21  0.000  0.000  0.000  0.000  0.000  0.000  0.000  0.000  0.000  0.000  0.000  0.000  0.000  0.000  0.000  0.000  0.000
   22  0.000  0.000  0.001  0.000  0.000  0.000  0.000  0.000  0.000  0.000  0.000  0.000  0.000  0.000  0.000  0.000  0.001
   23  0.000  0.000  0.000  0.000  0.000  0.000  0.000  0.000  0.000  0.000  0.000  0.000  0.000  0.000  0.000  0.000  0.000
   24  0.000  0.001  0.002  0.005  0.000  0.000  0.000  0.000  0.000  0.000  0.000  0.000  0.000  0.000  0.000  0.000  0.007
   25  0.000  0.000  0.000  0.000  0.000  0.000  0.000  0.000  0.000  0.000  0.000  0.000  0.000  0.000  0.000  0.000  0.000
   26  0.000  0.002  0.002  0.000  0.000  0.000  0.000  0.000  0.000  0.000  0.000  0.000  0.000  0.000  0.000  0.000  0.004
   27  0.000  0.000  0.000  0.000  0.000  0.000  0.000  0.000  0.000  0.000  0.000  0.000  0.000  0.000  0.000  0.000  0.001
   28  0.000  0.000  0.000  0.000  0.000  0.000  0.000  0.000  0.000  0.000  0.000  0.000  0.000  0.000  0.000  0.000  0.000
   29  0.000  0.004  0.001  0.000  0.000  0.000  0.000  0.000  0.000  0.000  0.000  0.000  0.000  0.000  0.000  0.000  0.006
   30  0.000  0.000  0.000  0.000  0.000  0.000  0.000  0.000  0.000  0.000  0.000  0.000  0.000  0.000  0.000  0.000  0.000
   31  0.000  0.010  0.005  0.007  0.000  0.000  0.000  0.000  0.000  0.000  0.000  0.000  0.000  0.000  0.000  0.000  0.023
   32  0.000  0.001  0.000  0.004  0.000  0.000  0.000  0.000  0.000  0.000  0.000  0.000  0.000  0.000  0.000  0.000  0.005
   33  0.000  0.001  0.000  0.000  0.000  0.000  0.000  0.000  0.000  0.000  0.000  0.000  0.000  0.000  0.000  0.000  0.001
   34  0.000  0.001  0.000  0.000  0.000  0.000  0.000  0.000  0.000  0.000  0.000  0.000  0.000  0.000  0.000  0.000  0.001
   35  0.000  0.001  0.000  0.000  0.000  0.000  0.000  0.000  0.000  0.000  0.000  0.000  0.000  0.000  0.000  0.000  0.001
   36  0.000  0.003  0.002  0.002  0.000  0.000  0.000  0.000  0.000  0.000  0.000  0.000  0.000  0.000  0.000  0.000  0.007
   37  0.000  0.000  0.000  0.000  0.000  0.000  0.000  0.000  0.000  0.000  0.000  0.000  0.000  0.000  0.000  0.000  0.000
   38  0.000  0.000  0.000  0.000  0.000  0.000  0.000  0.000  0.000  0.000  0.000  0.000  0.000  0.000  0.000  0.000  0.000
   39  0.000  0.000  0.000  0.000  0.000  0.000  0.000  0.000  0.000  0.000  0.000  0.000  0.000  0.000  0.000  0.000  0.000
   40  0.000  0.000  0.000  0.000  0.000  0.001  0.000  0.000  0.001  0.000  0.000  0.000  0.000  0.000  0.000  0.000  0.002
   41  0.000  0.001  0.000  0.000  0.055  0.209  0.004  0.084  0.208  0.000  0.000  0.000  0.000  0.000  0.000  0.000  0.563
   42  0.000  0.000  0.000  0.000  0.000  0.000  0.000  0.000  0.001  0.000  0.000  0.000  0.000  0.000  0.000  0.000  0.001
   43  0.000  0.000  0.000  0.000  0.008  0.058  0.000  0.026  0.033  0.000  0.000  0.000  0.000  0.000  0.000  0.000  0.126
   44  0.000  0.000  0.000  0.000  0.002  0.000  0.007  0.003  0.000  0.000  0.000  0.000  0.000  0.000  0.000  0.000  0.013
   45  0.000  0.000  0.000  0.000  0.000  0.011  0.012  0.000  0.004  0.000  0.000  0.000  0.000  0.000  0.000  0.000  0.028
   46  0.000  0.000  0.000  0.000  0.000  0.001  0.000  0.000  0.000  0.000  0.000  0.000  0.000  0.000  0.000  0.000  0.002
   47  0.000  0.000  0.000  0.000  0.001  0.002  0.007  0.002  0.001  0.000  0.000  0.000  0.000  0.000  0.000  0.000  0.014
   48  0.000  0.000  0.000  0.000  0.003  0.002  0.015  0.010  0.002  0.000  0.000  0.000  0.000  0.000  0.000  0.000  0.033
   49  0.002  0.001  0.000  0.000  0.000  0.000  0.000  0.000  0.000  0.000  0.000  0.000  0.000  0.000  0.000  0.000  0.003
   50  0.000  0.000  0.000  0.000  0.000  0.000  0.000  0.000  0.000  0.000  0.000  0.000  0.000  0.000  0.000  0.000  0.000
   51  0.000  0.000  0.000  0.000  0.000  0.000  0.000  0.000  0.000  0.000  0.000  0.000  0.000  0.000  0.000  0.000  0.000
   52  0.000  0.000  0.000  0.000  0.000  0.000  0.000  0.000  0.000  0.000  0.000  0.000  0.000  0.000  0.000  0.000  0.001
   53  0.000  0.000  0.001  0.000  0.000  0.000  0.000  0.000  0.000  0.000  0.000  0.000  0.000  0.000  0.000  0.000  0.001
   54  0.000  0.000  0.000  0.000  0.000  0.000  0.000  0.000  0.000  0.000  0.000  0.000  0.000  0.000  0.000  0.000  0.000
   55  0.001  0.002  0.000  0.000  0.000  0.000  0.000  0.000  0.001  0.000  0.000  0.000  0.000  0.000  0.000  0.000  0.005
   56  0.000  0.001  0.000  0.000  0.000  0.000  0.000  0.000  0.000  0.000  0.000  0.000  0.000  0.000  0.000  0.000  0.001
   57  0.000  0.000  0.000  0.000  0.000  0.000  0.000  0.000  0.000  0.000  0.000  0.000  0.000  0.000  0.000  0.000  0.000
   58  0.001  0.000  0.000  0.001  0.000  0.000  0.000  0.000  0.000  0.000  0.000  0.000  0.000  0.000  0.000  0.000  0.003
   59  0.000  0.001  0.000  0.000  0.000  0.000  0.000  0.000  0.000  0.000  0.000  0.000  0.000  0.000  0.000  0.000  0.001
   60  0.001  0.000  0.000  0.001  0.000  0.000  0.000  0.000  0.001  0.000  0.000  0.000  0.000  0.000  0.000  0.000  0.004
   61  0.000  0.000  0.000  0.000  0.000  0.000  0.000  0.000  0.000  0.000  0.000  0.000  0.000  0.000  0.000  0.000  0.001
   62  0.000  0.000  0.001  0.000  0.000  0.000  0.000  0.000  0.000  0.000  0.000  0.000  0.000  0.000  0.000  0.000  0.001
   63  0.000  0.000  0.000  0.000  0.000  0.000  0.000  0.000  0.000  0.000  0.000  0.000  0.000  0.000  0.000  0.000  0.000
tot    0.006  0.060  0.026  0.050  0.071  0.286  0.047  0.127  0.254  0.000  0.000  0.001  0.000  0.000  0.001  0.001  0.930
```

The filled states of r²SCAN, per eV and atom, summed from VASP's projections with a Gaussian of standard deviation 0.15 eV, and the two spectra in barns per eV and atom, are below. Rows with next to no filled states are left out.

| Binding energy (eV) | O s | O p | Cl s | Cl p | V s | V p | V d | V f | Sn s | Sn p | Sn d | Sn f | At 1.5 keV | At 6 keV |
| --- | --- | --- | --- | --- | --- | --- | --- | --- | --- | --- | --- | --- | --- | --- |
| -0.4 | 0.000 | 0.000 | 0.000 | 0.000 | 0.000 | 0.000 | 0.001 | 0.000 | 0.000 | 0.000 | 0.000 | 0.000 | 3.21 | 0.104 |
| -0.2 | 0.000 | 0.002 | 0.000 | 0.000 | 0.000 | 0.000 | 0.011 | 0.000 | 0.001 | 0.002 | 0.000 | 0.000 | 10.9 | 0.319 |
| 0.0 | 0.000 | 0.011 | 0.000 | 0.000 | 0.000 | 0.000 | 0.060 | 0.000 | 0.005 | 0.008 | 0.000 | 0.000 | 24.1 | 0.607 |
| 0.2 | 0.000 | 0.020 | 0.000 | 0.001 | 0.000 | 0.001 | 0.149 | 0.000 | 0.006 | 0.009 | 0.001 | 0.000 | 37.9 | 0.779 |
| 0.4 | 0.001 | 0.026 | 0.000 | 0.002 | 0.001 | 0.001 | 0.234 | 0.000 | 0.004 | 0.005 | 0.001 | 0.000 | 47.2 | 0.832 |
| 0.6 | 0.001 | 0.028 | 0.000 | 0.002 | 0.001 | 0.001 | 0.239 | 0.000 | 0.005 | 0.006 | 0.001 | 0.000 | 50.5 | 0.948 |
| 0.8 | 0.001 | 0.023 | 0.000 | 0.003 | 0.001 | 0.001 | 0.167 | 0.000 | 0.009 | 0.011 | 0.001 | 0.000 | 47.3 | 1.12 |
| 1.0 | 0.001 | 0.015 | 0.000 | 0.002 | 0.001 | 0.000 | 0.095 | 0.000 | 0.011 | 0.013 | 0.000 | 0.000 | 37.2 | 1.11 |
| 1.2 | 0.000 | 0.006 | 0.000 | 0.001 | 0.000 | 0.000 | 0.025 | 0.000 | 0.006 | 0.006 | 0.000 | 0.000 | 25 | 0.899 |
| 1.4 | 0.000 | 0.006 | 0.000 | 0.002 | 0.000 | 0.000 | 0.003 | 0.000 | 0.006 | 0.004 | 0.000 | 0.000 | 20.7 | 0.837 |
| 1.6 | 0.000 | 0.012 | 0.000 | 0.010 | 0.000 | 0.000 | 0.003 | 0.000 | 0.010 | 0.008 | 0.000 | 0.000 | 27.5 | 1.05 |
| 1.8 | 0.000 | 0.017 | 0.000 | 0.030 | 0.000 | 0.000 | 0.003 | 0.000 | 0.011 | 0.011 | 0.001 | 0.000 | 38.8 | 1.35 |
| 2.0 | 0.001 | 0.027 | 0.000 | 0.033 | 0.000 | 0.001 | 0.004 | 0.000 | 0.013 | 0.010 | 0.001 | 0.001 | 50.8 | 1.66 |
| 2.2 | 0.001 | 0.068 | 0.000 | 0.034 | 0.000 | 0.001 | 0.006 | 0.001 | 0.019 | 0.012 | 0.003 | 0.001 | 63.6 | 1.98 |
| 2.4 | 0.001 | 0.138 | 0.000 | 0.034 | 0.000 | 0.001 | 0.007 | 0.002 | 0.021 | 0.011 | 0.004 | 0.002 | 75.1 | 2.15 |
| 2.6 | 0.001 | 0.220 | 0.000 | 0.026 | 0.000 | 0.002 | 0.009 | 0.004 | 0.018 | 0.010 | 0.006 | 0.003 | 85.6 | 2.12 |
| 2.8 | 0.001 | 0.315 | 0.000 | 0.028 | 0.001 | 0.003 | 0.012 | 0.006 | 0.014 | 0.008 | 0.008 | 0.004 | 100 | 2.04 |
| 3.0 | 0.001 | 0.407 | 0.000 | 0.036 | 0.001 | 0.005 | 0.017 | 0.010 | 0.009 | 0.007 | 0.012 | 0.005 | 122 | 2.07 |
| 3.2 | 0.002 | 0.487 | 0.000 | 0.046 | 0.001 | 0.008 | 0.024 | 0.012 | 0.007 | 0.009 | 0.017 | 0.006 | 148 | 2.27 |
| 3.4 | 0.002 | 0.541 | 0.000 | 0.054 | 0.001 | 0.012 | 0.029 | 0.013 | 0.006 | 0.012 | 0.021 | 0.007 | 171 | 2.54 |
| 3.6 | 0.002 | 0.536 | 0.000 | 0.051 | 0.002 | 0.015 | 0.034 | 0.012 | 0.006 | 0.015 | 0.022 | 0.007 | 183 | 2.76 |
| 3.8 | 0.003 | 0.510 | 0.000 | 0.045 | 0.002 | 0.017 | 0.041 | 0.011 | 0.006 | 0.017 | 0.022 | 0.006 | 182 | 2.84 |
| 4.0 | 0.003 | 0.467 | 0.000 | 0.038 | 0.003 | 0.019 | 0.044 | 0.009 | 0.006 | 0.017 | 0.019 | 0.006 | 172 | 2.79 |
| 4.2 | 0.003 | 0.421 | 0.000 | 0.033 | 0.003 | 0.020 | 0.045 | 0.009 | 0.006 | 0.017 | 0.016 | 0.005 | 160 | 2.69 |
| 4.4 | 0.003 | 0.403 | 0.000 | 0.029 | 0.003 | 0.022 | 0.049 | 0.008 | 0.006 | 0.019 | 0.013 | 0.005 | 151 | 2.66 |
| 4.6 | 0.004 | 0.399 | 0.000 | 0.027 | 0.004 | 0.024 | 0.056 | 0.007 | 0.007 | 0.021 | 0.012 | 0.005 | 147 | 2.73 |
| 4.8 | 0.004 | 0.392 | 0.000 | 0.029 | 0.006 | 0.023 | 0.062 | 0.007 | 0.008 | 0.024 | 0.011 | 0.005 | 146 | 2.85 |
| 5.0 | 0.004 | 0.378 | 0.000 | 0.030 | 0.007 | 0.020 | 0.069 | 0.006 | 0.008 | 0.027 | 0.009 | 0.005 | 146 | 2.97 |
| 5.2 | 0.004 | 0.372 | 0.000 | 0.027 | 0.009 | 0.018 | 0.077 | 0.005 | 0.008 | 0.029 | 0.009 | 0.005 | 145 | 3.09 |
| 5.4 | 0.004 | 0.373 | 0.000 | 0.023 | 0.013 | 0.017 | 0.082 | 0.005 | 0.008 | 0.031 | 0.008 | 0.004 | 144 | 3.22 |
| 5.6 | 0.005 | 0.355 | 0.000 | 0.020 | 0.016 | 0.016 | 0.077 | 0.004 | 0.009 | 0.031 | 0.008 | 0.004 | 141 | 3.3 |
| 5.8 | 0.005 | 0.316 | 0.000 | 0.016 | 0.017 | 0.014 | 0.066 | 0.004 | 0.009 | 0.029 | 0.007 | 0.003 | 136 | 3.31 |
| 6.0 | 0.005 | 0.295 | 0.000 | 0.014 | 0.018 | 0.013 | 0.060 | 0.003 | 0.009 | 0.030 | 0.007 | 0.003 | 133 | 3.37 |
| 6.2 | 0.005 | 0.289 | 0.000 | 0.014 | 0.019 | 0.014 | 0.057 | 0.003 | 0.011 | 0.034 | 0.007 | 0.002 | 131 | 3.46 |
| 6.4 | 0.005 | 0.259 | 0.000 | 0.013 | 0.015 | 0.012 | 0.049 | 0.003 | 0.011 | 0.037 | 0.006 | 0.002 | 126 | 3.49 |
| 6.6 | 0.005 | 0.232 | 0.000 | 0.011 | 0.010 | 0.011 | 0.038 | 0.002 | 0.010 | 0.042 | 0.005 | 0.001 | 121 | 3.49 |
| 6.8 | 0.005 | 0.231 | 0.000 | 0.010 | 0.007 | 0.009 | 0.035 | 0.002 | 0.010 | 0.050 | 0.005 | 0.001 | 114 | 3.39 |
| 7.0 | 0.004 | 0.202 | 0.000 | 0.008 | 0.006 | 0.007 | 0.033 | 0.001 | 0.009 | 0.046 | 0.004 | 0.001 | 97.5 | 3.04 |
| 7.2 | 0.003 | 0.118 | 0.000 | 0.004 | 0.004 | 0.004 | 0.020 | 0.001 | 0.008 | 0.027 | 0.002 | 0.001 | 77.7 | 2.69 |
| 7.4 | 0.003 | 0.073 | 0.000 | 0.002 | 0.003 | 0.003 | 0.010 | 0.001 | 0.025 | 0.014 | 0.001 | 0.001 | 70.1 | 2.9 |
| 7.6 | 0.006 | 0.081 | 0.000 | 0.003 | 0.004 | 0.003 | 0.009 | 0.001 | 0.046 | 0.012 | 0.002 | 0.001 | 75.5 | 3.5 |
| 7.8 | 0.007 | 0.074 | 0.000 | 0.003 | 0.005 | 0.002 | 0.007 | 0.001 | 0.051 | 0.009 | 0.002 | 0.001 | 78.8 | 3.82 |
| 8.0 | 0.007 | 0.069 | 0.000 | 0.003 | 0.005 | 0.002 | 0.006 | 0.001 | 0.051 | 0.008 | 0.002 | 0.001 | 70.8 | 3.5 |
| 8.2 | 0.004 | 0.036 | 0.000 | 0.001 | 0.002 | 0.001 | 0.003 | 0.000 | 0.028 | 0.004 | 0.001 | 0.000 | 58.5 | 2.96 |
| 8.4 | 0.004 | 0.035 | 0.000 | 0.001 | 0.001 | 0.001 | 0.003 | 0.001 | 0.033 | 0.003 | 0.001 | 0.000 | 60.2 | 3.15 |
| 8.6 | 0.007 | 0.062 | 0.000 | 0.002 | 0.001 | 0.001 | 0.006 | 0.001 | 0.061 | 0.005 | 0.001 | 0.001 | 76.3 | 4.06 |
| 8.8 | 0.007 | 0.072 | 0.001 | 0.003 | 0.001 | 0.001 | 0.006 | 0.001 | 0.073 | 0.004 | 0.002 | 0.001 | 90.1 | 4.85 |
| 9.0 | 0.006 | 0.069 | 0.001 | 0.003 | 0.001 | 0.001 | 0.005 | 0.001 | 0.070 | 0.003 | 0.001 | 0.001 | 96 | 5.23 |
| 9.2 | 0.007 | 0.084 | 0.001 | 0.002 | 0.001 | 0.002 | 0.006 | 0.001 | 0.085 | 0.003 | 0.001 | 0.001 | 95.5 | 5.27 |
| 9.4 | 0.005 | 0.076 | 0.001 | 0.002 | 0.001 | 0.001 | 0.006 | 0.001 | 0.078 | 0.003 | 0.001 | 0.000 | 79.9 | 4.44 |
| 9.6 | 0.002 | 0.033 | 0.000 | 0.001 | 0.001 | 0.000 | 0.003 | 0.000 | 0.034 | 0.001 | 0.001 | 0.000 | 48.4 | 2.7 |
| 9.8 | 0.000 | 0.005 | 0.000 | 0.000 | 0.000 | 0.000 | 0.001 | 0.000 | 0.006 | 0.000 | 0.000 | 0.000 | 19.4 | 1.08 |
| 10.0 | 0.000 | 0.000 | 0.000 | 0.000 | 0.000 | 0.000 | 0.000 | 0.000 | 0.000 | 0.000 | 0.000 | 0.000 | 4.88 | 0.271 |
| 15.8 | 0.000 | 0.000 | 0.010 | 0.000 | 0.000 | 0.000 | 0.000 | 0.000 | 0.000 | 0.000 | 0.000 | 0.000 | 32.8 | 1.16 |
| 16.0 | 0.000 | 0.000 | 0.053 | 0.000 | 0.000 | 0.000 | 0.000 | 0.000 | 0.001 | 0.000 | 0.001 | 0.000 | 71.1 | 2.51 |
| 16.2 | 0.001 | 0.000 | 0.075 | 0.000 | 0.000 | 0.000 | 0.000 | 0.000 | 0.001 | 0.001 | 0.001 | 0.000 | 104 | 3.67 |
| 16.4 | 0.001 | 0.000 | 0.084 | 0.000 | 0.000 | 0.000 | 0.000 | 0.000 | 0.001 | 0.001 | 0.001 | 0.000 | 116 | 4.09 |
| 16.6 | 0.002 | 0.000 | 0.082 | 0.000 | 0.000 | 0.000 | 0.000 | 0.000 | 0.000 | 0.001 | 0.001 | 0.000 | 100 | 3.52 |
| 16.8 | 0.001 | 0.000 | 0.033 | 0.000 | 0.000 | 0.000 | 0.000 | 0.000 | 0.000 | 0.000 | 0.001 | 0.000 | 60.3 | 2.11 |
| 17.0 | 0.000 | 0.000 | 0.003 | 0.000 | 0.000 | 0.000 | 0.000 | 0.000 | 0.000 | 0.000 | 0.000 | 0.000 | 22.6 | 0.789 |
| 18.2 | 0.002 | 0.000 | 0.000 | 0.000 | 0.000 | 0.000 | 0.000 | 0.000 | 0.000 | 0.000 | 0.001 | 0.000 | 46.5 | 0.761 |
| 18.4 | 0.033 | 0.000 | 0.000 | 0.000 | 0.000 | 0.001 | 0.001 | 0.000 | 0.000 | 0.000 | 0.012 | 0.000 | 161 | 2.64 |
| 18.6 | 0.152 | 0.000 | 0.000 | 0.000 | 0.001 | 0.003 | 0.003 | 0.002 | 0.001 | 0.002 | 0.053 | 0.000 | 349 | 5.73 |
| 18.8 | 0.259 | 0.001 | 0.000 | 0.000 | 0.002 | 0.006 | 0.006 | 0.003 | 0.002 | 0.003 | 0.088 | 0.001 | 504 | 8.35 |
| 19.0 | 0.255 | 0.001 | 0.000 | 0.000 | 0.001 | 0.005 | 0.007 | 0.002 | 0.002 | 0.004 | 0.079 | 0.001 | 541 | 9.06 |
| 19.2 | 0.222 | 0.001 | 0.000 | 0.000 | 0.001 | 0.005 | 0.007 | 0.002 | 0.002 | 0.005 | 0.059 | 0.001 | 504 | 8.62 |
| 19.4 | 0.232 | 0.001 | 0.001 | 0.000 | 0.001 | 0.006 | 0.008 | 0.002 | 0.003 | 0.005 | 0.051 | 0.001 | 488 | 8.58 |
| 19.6 | 0.292 | 0.001 | 0.001 | 0.000 | 0.002 | 0.010 | 0.012 | 0.004 | 0.003 | 0.007 | 0.045 | 0.002 | 522 | 9.46 |
| 19.8 | 0.388 | 0.001 | 0.000 | 0.000 | 0.003 | 0.015 | 0.018 | 0.005 | 0.003 | 0.010 | 0.039 | 0.002 | 571 | 10.6 |
| 20.0 | 0.429 | 0.001 | 0.000 | 0.000 | 0.004 | 0.016 | 0.018 | 0.005 | 0.004 | 0.014 | 0.035 | 0.003 | 585 | 11.1 |
| 20.2 | 0.378 | 0.001 | 0.000 | 0.000 | 0.006 | 0.013 | 0.012 | 0.004 | 0.005 | 0.014 | 0.030 | 0.003 | 534 | 10.3 |
| 20.4 | 0.285 | 0.001 | 0.000 | 0.000 | 0.007 | 0.008 | 0.006 | 0.002 | 0.006 | 0.012 | 0.026 | 0.002 | 442 | 8.68 |
| 20.6 | 0.210 | 0.001 | 0.000 | 0.000 | 0.007 | 0.005 | 0.003 | 0.001 | 0.008 | 0.008 | 0.022 | 0.001 | 347 | 6.91 |
| 20.8 | 0.148 | 0.001 | 0.000 | 0.000 | 0.005 | 0.003 | 0.002 | 0.001 | 0.009 | 0.005 | 0.019 | 0.001 | 276 | 5.56 |
| 21.0 | 0.122 | 0.001 | 0.000 | 0.000 | 0.004 | 0.002 | 0.001 | 0.000 | 0.010 | 0.003 | 0.020 | 0.000 | 238 | 4.82 |
| 21.2 | 0.119 | 0.001 | 0.000 | 0.000 | 0.004 | 0.001 | 0.001 | 0.000 | 0.013 | 0.003 | 0.024 | 0.000 | 222 | 4.39 |
| 21.4 | 0.081 | 0.000 | 0.000 | 0.000 | 0.003 | 0.001 | 0.000 | 0.000 | 0.010 | 0.001 | 0.019 | 0.000 | 290 | 4.88 |
| 21.6 | 0.023 | 0.000 | 0.000 | 0.000 | 0.001 | 0.000 | 0.000 | 0.000 | 0.003 | 0.000 | 0.029 | 0.000 | 828 | 11.5 |
| 21.8 | 0.004 | 0.000 | 0.000 | 0.000 | 0.000 | 0.000 | 0.000 | 0.000 | 0.000 | 0.000 | 0.400 | 0.000 | 2360 | 31.3 |
| 22.0 | 0.012 | 0.000 | 0.000 | 0.000 | 0.000 | 0.000 | 0.000 | 0.000 | 0.000 | 0.000 | 1.517 | 0.000 | 4410 | 58.3 |
| 22.2 | 0.031 | 0.001 | 0.000 | 0.000 | 0.000 | 0.000 | 0.000 | 0.000 | 0.001 | 0.001 | 1.725 | 0.000 | 5610 | 74.1 |
| 22.4 | 0.037 | 0.002 | 0.000 | 0.000 | 0.001 | 0.000 | 0.000 | 0.000 | 0.001 | 0.001 | 1.509 | 0.000 | 5720 | 75.6 |
| 22.6 | 0.022 | 0.002 | 0.000 | 0.000 | 0.000 | 0.000 | 0.000 | 0.000 | 0.001 | 0.000 | 1.594 | 0.000 | 5320 | 70.3 |
| 22.8 | 0.019 | 0.002 | 0.000 | 0.000 | 0.000 | 0.000 | 0.000 | 0.000 | 0.001 | 0.000 | 1.188 | 0.000 | 4580 | 60.6 |
| 23.0 | 0.037 | 0.004 | 0.000 | 0.000 | 0.000 | 0.001 | 0.000 | 0.000 | 0.001 | 0.001 | 1.047 | 0.000 | 3720 | 49.3 |
| 23.2 | 0.056 | 0.004 | 0.000 | 0.000 | 0.000 | 0.001 | 0.001 | 0.000 | 0.001 | 0.001 | 0.718 | 0.000 | 2890 | 38.5 |
| 23.4 | 0.076 | 0.004 | 0.000 | 0.000 | 0.000 | 0.001 | 0.001 | 0.000 | 0.001 | 0.001 | 0.541 | 0.000 | 2220 | 29.8 |
| 23.6 | 0.085 | 0.003 | 0.000 | 0.000 | 0.000 | 0.001 | 0.001 | 0.000 | 0.001 | 0.001 | 0.495 | 0.000 | 1650 | 22.3 |
| 23.8 | 0.041 | 0.002 | 0.000 | 0.000 | 0.000 | 0.000 | 0.000 | 0.000 | 0.000 | 0.000 | 0.238 | 0.000 | 1010 | 13.7 |
| 24.0 | 0.011 | 0.000 | 0.000 | 0.000 | 0.000 | 0.000 | 0.000 | 0.000 | 0.000 | 0.000 | 0.062 | 0.000 | 445 | 6.02 |
| 24.2 | 0.001 | 0.000 | 0.000 | 0.000 | 0.000 | 0.000 | 0.000 | 0.000 | 0.000 | 0.000 | 0.006 | 0.000 | 133 | 1.79 |

The peaks at 1.5 keV are below. A peak's place in LAK is the energy that has the same share of the electrons above it.

| Phase | Binding energy (eV) | In LAK (eV) | Height (b/eV per atom) | Made of |
| --- | --- | --- | --- | --- |
| F1-1 | 0.6 ± 0.1 | 0.7 | 50.5 | V d 58%, Sn p 15%, Sn s 12% |
| F1-1 | 3.7 ± <0.1 | 3.7 | 184 | Sn d 42%, O p 23%, Cl p 14% |
| F1-1 | 9.1 ± <0.1 | 9.1 | 96.9 | Sn s 73% |
| F1-1 | 16.4 ± 0.4 | 16.8 | 116 | Cl s 94% |
| F1-1 | 19.0 ± 0.5 | 19.5 | 541 | Sn d 49%, O s 49% |
| F1-1 | 19.9 ± 0.5 | 20.4 | 585 | O s 72%, Sn d 23% |
| F1-1 | 22.3 ± 0.2 | 22.5 | 5760 | Sn d 99% |

### SnO2, a competing phase

In r²SCAN, on a 9×6×6 mesh, the highest filled level is at 4.4775 eV. The settings and the last cycles are below, and then, as a sample of VASP's projections, those of the highest filled band at the first k-point. The atoms are 4 O, 2 Sn, in that order.

```
ENCUT = 500
ISMEAR = 0
SIGMA = 0.03
METAGGA = R2SCAN
LORBIT = 1
RWIGS = 0.85 1.39

       N       E                     dE             d eps       ncg     rms          rms(c)
DAV:  11    -0.847733181996E+02    0.25355E-04   -0.20653E-05  3232   0.313E-01    0.861E-02
DAV:  12    -0.847733195584E+02   -0.13588E-05   -0.30146E-05  3776   0.107E-01
   1 F= -.84773320E+02 E0= -.84773320E+02  d E =-.139332E-25

band    26 # energy    4.47752519 # occ.  2.00000000
ion      s     py     pz     px    dxy    dyz    dz2    dxz  x2-y2  fy3x2   fxyz   fyz2    fz3   fxz2   fzx2    fx3    tot
    1  0.000  0.093  0.000  0.093  0.000  0.000  0.000  0.000  0.000  0.000  0.000  0.000  0.000  0.000  0.000  0.000  0.186
    2  0.000  0.093  0.000  0.093  0.000  0.000  0.000  0.000  0.000  0.000  0.000  0.000  0.000  0.000  0.000  0.000  0.186
    3  0.000  0.093  0.000  0.093  0.000  0.000  0.000  0.000  0.000  0.000  0.000  0.000  0.000  0.000  0.000  0.000  0.186
    4  0.000  0.093  0.000  0.093  0.000  0.000  0.000  0.000  0.000  0.000  0.000  0.000  0.000  0.000  0.000  0.000  0.186
    5  0.000  0.000  0.000  0.000  0.000  0.000  0.000  0.000  0.000  0.000  0.000  0.000  0.000  0.000  0.000  0.000  0.000
    6  0.000  0.000  0.000  0.000  0.000  0.000  0.000  0.000  0.000  0.000  0.000  0.000  0.000  0.000  0.000  0.000  0.000
tot    0.000  0.372  0.000  0.372  0.000  0.000  0.000  0.000  0.000  0.000  0.000  0.000  0.000  0.000  0.000  0.000  0.745
```

In LAK, on a 9×6×6 mesh, the highest filled level is at 4.6725 eV. The settings and the last cycles are below, and then, as a sample of VASP's projections, those of the highest filled band at the first k-point. The atoms are 4 O, 2 Sn, in that order.

```
ENCUT = 500
ISMEAR = 0
SIGMA = 0.03
METAGGA = LAK
LORBIT = 1
RWIGS = 0.85 1.39

       N       E                     dE             d eps       ncg     rms          rms(c)
DAV:  13     0.255725791587E+02    0.15389E-04   -0.21115E-06  2760   0.838E-02    0.164E-02
DAV:  14     0.255725756681E+02   -0.34906E-05   -0.64656E-06  3104   0.384E-02
   1 F= 0.25572576E+02 E0= 0.25572576E+02  d E =-.641389E-15

band    26 # energy    4.67252739 # occ.  2.00000000
ion      s     py     pz     px    dxy    dyz    dz2    dxz  x2-y2  fy3x2   fxyz   fyz2    fz3   fxz2   fzx2    fx3    tot
    1  0.000  0.093  0.000  0.093  0.000  0.000  0.000  0.000  0.000  0.000  0.000  0.000  0.000  0.000  0.000  0.000  0.186
    2  0.000  0.093  0.000  0.093  0.000  0.000  0.000  0.000  0.000  0.000  0.000  0.000  0.000  0.000  0.000  0.000  0.186
    3  0.000  0.093  0.000  0.093  0.000  0.000  0.000  0.000  0.000  0.000  0.000  0.000  0.000  0.000  0.000  0.000  0.186
    4  0.000  0.093  0.000  0.093  0.000  0.000  0.000  0.000  0.000  0.000  0.000  0.000  0.000  0.000  0.000  0.000  0.186
    5  0.000  0.000  0.000  0.000  0.000  0.000  0.000  0.000  0.000  0.000  0.000  0.000  0.000  0.000  0.000  0.000  0.000
    6  0.000  0.000  0.000  0.000  0.000  0.000  0.000  0.000  0.000  0.000  0.000  0.000  0.000  0.000  0.000  0.000  0.000
tot    0.000  0.371  0.000  0.371  0.000  0.000  0.000  0.000  0.000  0.000  0.000  0.000  0.000  0.000  0.000  0.000  0.742
```

The filled states of r²SCAN, per eV and atom, summed from VASP's projections with a Gaussian of standard deviation 0.15 eV, and the two spectra in barns per eV and atom, are below. Rows with next to no filled states are left out.

| Binding energy (eV) | O s | O p | Sn s | Sn p | Sn d | Sn f | At 1.5 keV | At 6 keV |
| --- | --- | --- | --- | --- | --- | --- | --- | --- |
| -0.2 | 0.000 | 0.003 | 0.000 | 0.000 | 0.000 | 0.000 | 1.38 | 0.0109 |
| 0.0 | 0.000 | 0.024 | 0.000 | 0.000 | 0.000 | 0.000 | 5.58 | 0.0485 |
| 0.2 | 0.000 | 0.083 | 0.000 | 0.000 | 0.001 | 0.001 | 18.7 | 0.179 |
| 0.4 | 0.000 | 0.215 | 0.000 | 0.001 | 0.003 | 0.003 | 52.4 | 0.542 |
| 0.6 | 0.001 | 0.536 | 0.000 | 0.002 | 0.015 | 0.012 | 115 | 1.26 |
| 0.8 | 0.001 | 0.970 | 0.001 | 0.006 | 0.033 | 0.024 | 191 | 2.2 |
| 1.0 | 0.001 | 1.006 | 0.002 | 0.008 | 0.046 | 0.024 | 252 | 3.06 |
| 1.2 | 0.002 | 0.911 | 0.003 | 0.010 | 0.061 | 0.020 | 282 | 3.6 |
| 1.4 | 0.003 | 0.703 | 0.003 | 0.013 | 0.056 | 0.014 | 278 | 3.78 |
| 1.6 | 0.004 | 0.615 | 0.003 | 0.020 | 0.052 | 0.012 | 254 | 3.69 |
| 1.8 | 0.004 | 0.480 | 0.003 | 0.022 | 0.040 | 0.010 | 218 | 3.42 |
| 2.0 | 0.006 | 0.377 | 0.003 | 0.027 | 0.030 | 0.009 | 181 | 3.11 |
| 2.2 | 0.006 | 0.306 | 0.003 | 0.028 | 0.022 | 0.008 | 153 | 2.89 |
| 2.4 | 0.006 | 0.282 | 0.004 | 0.031 | 0.018 | 0.008 | 141 | 2.9 |
| 2.6 | 0.006 | 0.310 | 0.004 | 0.041 | 0.020 | 0.008 | 141 | 3.05 |
| 2.8 | 0.006 | 0.276 | 0.004 | 0.039 | 0.017 | 0.007 | 144 | 3.25 |
| 3.0 | 0.008 | 0.334 | 0.005 | 0.051 | 0.019 | 0.008 | 147 | 3.46 |
| 3.2 | 0.007 | 0.272 | 0.005 | 0.047 | 0.016 | 0.007 | 146 | 3.64 |
| 3.4 | 0.007 | 0.267 | 0.007 | 0.056 | 0.013 | 0.007 | 152 | 4.06 |
| 3.6 | 0.008 | 0.351 | 0.010 | 0.080 | 0.015 | 0.010 | 163 | 4.59 |
| 3.8 | 0.007 | 0.325 | 0.008 | 0.079 | 0.012 | 0.010 | 165 | 4.81 |
| 4.0 | 0.006 | 0.315 | 0.007 | 0.083 | 0.011 | 0.009 | 159 | 4.79 |
| 4.2 | 0.005 | 0.274 | 0.010 | 0.075 | 0.010 | 0.007 | 153 | 4.74 |
| 4.4 | 0.007 | 0.262 | 0.017 | 0.072 | 0.011 | 0.006 | 144 | 4.6 |
| 4.6 | 0.006 | 0.211 | 0.015 | 0.060 | 0.008 | 0.005 | 128 | 4.15 |
| 4.8 | 0.004 | 0.170 | 0.009 | 0.053 | 0.007 | 0.003 | 109 | 3.58 |
| 5.0 | 0.003 | 0.148 | 0.008 | 0.049 | 0.006 | 0.003 | 98 | 3.32 |
| 5.2 | 0.005 | 0.141 | 0.016 | 0.046 | 0.005 | 0.003 | 93.7 | 3.37 |
| 5.4 | 0.007 | 0.122 | 0.028 | 0.034 | 0.005 | 0.003 | 88.1 | 3.38 |
| 5.6 | 0.007 | 0.078 | 0.029 | 0.017 | 0.004 | 0.002 | 77.8 | 3.16 |
| 5.8 | 0.007 | 0.063 | 0.034 | 0.010 | 0.004 | 0.001 | 69 | 2.93 |
| 6.0 | 0.006 | 0.052 | 0.031 | 0.007 | 0.004 | 0.001 | 66.6 | 2.94 |
| 6.2 | 0.006 | 0.054 | 0.033 | 0.008 | 0.003 | 0.001 | 78.5 | 3.62 |
| 6.4 | 0.010 | 0.102 | 0.067 | 0.015 | 0.004 | 0.003 | 103 | 4.93 |
| 6.6 | 0.012 | 0.119 | 0.089 | 0.014 | 0.005 | 0.003 | 118 | 5.79 |
| 6.8 | 0.008 | 0.088 | 0.072 | 0.008 | 0.004 | 0.001 | 116 | 5.88 |
| 7.0 | 0.007 | 0.084 | 0.070 | 0.009 | 0.003 | 0.001 | 122 | 6.35 |
| 7.2 | 0.010 | 0.138 | 0.119 | 0.014 | 0.005 | 0.002 | 136 | 7.27 |
| 7.4 | 0.007 | 0.124 | 0.111 | 0.013 | 0.003 | 0.002 | 131 | 7.13 |
| 7.6 | 0.003 | 0.081 | 0.076 | 0.007 | 0.002 | 0.001 | 104 | 5.76 |
| 7.8 | 0.003 | 0.064 | 0.063 | 0.005 | 0.002 | 0.001 | 72.7 | 4.04 |
| 8.0 | 0.002 | 0.027 | 0.028 | 0.001 | 0.001 | 0.000 | 41.6 | 2.29 |
| 8.2 | 0.000 | 0.006 | 0.006 | 0.000 | 0.000 | 0.000 | 17.2 | 0.94 |
| 8.4 | 0.000 | 0.000 | 0.001 | 0.000 | 0.000 | 0.000 | 4.79 | 0.259 |
| 15.8 | 0.003 | 0.000 | 0.000 | 0.000 | 0.002 | 0.000 | 89.6 | 1.46 |
| 16.0 | 0.053 | 0.000 | 0.002 | 0.001 | 0.026 | 0.000 | 307 | 5 |
| 16.2 | 0.249 | 0.002 | 0.006 | 0.005 | 0.116 | 0.001 | 647 | 10.6 |
| 16.4 | 0.421 | 0.003 | 0.007 | 0.012 | 0.184 | 0.003 | 878 | 14.4 |
| 16.6 | 0.335 | 0.003 | 0.003 | 0.012 | 0.136 | 0.004 | 832 | 13.7 |
| 16.8 | 0.236 | 0.002 | 0.002 | 0.011 | 0.087 | 0.003 | 635 | 10.6 |
| 17.0 | 0.174 | 0.002 | 0.002 | 0.009 | 0.058 | 0.003 | 467 | 7.89 |
| 17.2 | 0.148 | 0.001 | 0.002 | 0.008 | 0.043 | 0.003 | 387 | 6.7 |
| 17.4 | 0.180 | 0.002 | 0.003 | 0.011 | 0.049 | 0.003 | 384 | 6.8 |
| 17.6 | 0.169 | 0.002 | 0.005 | 0.011 | 0.045 | 0.003 | 434 | 7.85 |
| 17.8 | 0.263 | 0.003 | 0.011 | 0.017 | 0.066 | 0.004 | 518 | 9.54 |
| 18.0 | 0.321 | 0.003 | 0.012 | 0.023 | 0.071 | 0.005 | 560 | 10.5 |
| 18.2 | 0.268 | 0.002 | 0.011 | 0.019 | 0.046 | 0.004 | 528 | 10.2 |
| 18.4 | 0.293 | 0.002 | 0.014 | 0.021 | 0.039 | 0.004 | 470 | 9.32 |
| 18.6 | 0.236 | 0.002 | 0.015 | 0.016 | 0.031 | 0.003 | 399 | 8.09 |
| 18.8 | 0.170 | 0.001 | 0.016 | 0.009 | 0.024 | 0.002 | 325 | 6.71 |
| 19.0 | 0.151 | 0.001 | 0.017 | 0.007 | 0.023 | 0.001 | 269 | 5.62 |
| 19.2 | 0.113 | 0.000 | 0.016 | 0.004 | 0.021 | 0.001 | 223 | 4.67 |
| 19.4 | 0.089 | 0.000 | 0.014 | 0.002 | 0.020 | 0.000 | 182 | 3.72 |
| 19.6 | 0.051 | 0.000 | 0.009 | 0.001 | 0.015 | 0.000 | 223 | 3.78 |
| 19.8 | 0.014 | 0.000 | 0.003 | 0.000 | 0.009 | 0.000 | 895 | 12.2 |
| 20.0 | 0.001 | 0.000 | 0.000 | 0.000 | 0.239 | 0.000 | 3630 | 47.9 |
| 20.2 | 0.003 | 0.002 | 0.000 | 0.000 | 2.410 | 0.000 | 8740 | 115 |
| 20.4 | 0.014 | 0.010 | 0.002 | 0.001 | 4.985 | 0.000 | 12200 | 161 |
| 20.6 | 0.044 | 0.016 | 0.004 | 0.002 | 3.016 | 0.000 | 10600 | 140 |
| 20.8 | 0.077 | 0.013 | 0.004 | 0.003 | 1.305 | 0.001 | 6560 | 87.1 |
| 21.0 | 0.090 | 0.007 | 0.003 | 0.003 | 0.764 | 0.001 | 3860 | 51.7 |
| 21.2 | 0.110 | 0.005 | 0.003 | 0.003 | 0.634 | 0.001 | 2990 | 40.5 |
| 21.4 | 0.183 | 0.004 | 0.004 | 0.003 | 0.858 | 0.001 | 2880 | 39.2 |
| 21.6 | 0.178 | 0.003 | 0.003 | 0.002 | 0.774 | 0.000 | 2400 | 32.7 |
| 21.8 | 0.062 | 0.001 | 0.001 | 0.000 | 0.258 | 0.000 | 1360 | 18.6 |
| 22.0 | 0.006 | 0.000 | 0.000 | 0.000 | 0.025 | 0.000 | 481 | 6.57 |
| 22.2 | 0.000 | 0.000 | 0.000 | 0.000 | 0.001 | 0.000 | 102 | 1.39 |

The peaks at 1.5 keV are below. A peak's place in LAK is the energy that has the same share of the electrons above it.

| Phase | Binding energy (eV) | In LAK (eV) | Height (b/eV per atom) | Made of |
| --- | --- | --- | --- | --- |
| SnO2 | 1.3 ± <0.1 | 1.3 | 283 | Sn d 71%, O p 23% |
| SnO2 | 3.7 ± <0.1 | 3.7 | 165 | Sn p 45%, Sn d 29%, O p 16% |
| SnO2 | 7.3 ± 0.1 | 7.2 | 137 | Sn s 69% |
| SnO2 | 16.5 ± 0.5 | 17.0 | 888 | Sn d 57%, O s 41% |
| SnO2 | 18.0 ± 0.4 | 18.4 | 560 | O s 55%, Sn d 39% |
| SnO2 | 20.4 ± 0.2 | 20.6 | 12200 | Sn d 100% |

### V2O3, a competing phase

In r²SCAN, on a 10×9×8 mesh, the Fermi level is at 8.5328 eV. The settings and the last cycles are below, and then, as a sample of VASP's projections, those of the highest filled band of spin up at the first k-point. The atoms are 6 O, 4 V, in that order.

```
ENCUT = 500
ISMEAR = 0
SIGMA = 0.1
ISPIN = 2
METAGGA = R2SCAN
LORBIT = 1
RWIGS = 0.85 1.45

       N       E                     dE             d eps       ncg     rms          rms(c)
DAV:   4    -0.127064273099E+03   -0.45584E-06   -0.31694E-06 61511   0.406E-02    0.203E-03
DAV:   5    -0.127064273475E+03   -0.37637E-06   -0.23819E-06 58333   0.367E-02
   1 F= -.12706427E+03 E0= -.12705309E+03  d E =-.223730E-01  mag=     8.0000

band    48 # energy    8.49992559 # occ.  0.67884380
ion      s     py     pz     px    dxy    dyz    dz2    dxz  x2-y2  fy3x2   fxyz   fyz2    fz3   fxz2   fzx2    fx3    tot
    1  0.000  0.009  0.000  0.003  0.000  0.000  0.000  0.000  0.000  0.000  0.000  0.000  0.000  0.000  0.000  0.000  0.013
    2  0.000  0.009  0.000  0.003  0.000  0.000  0.000  0.000  0.000  0.000  0.000  0.000  0.000  0.000  0.000  0.000  0.013
    3  0.000  0.009  0.000  0.003  0.000  0.000  0.000  0.000  0.000  0.000  0.000  0.000  0.000  0.000  0.000  0.000  0.013
    4  0.000  0.009  0.000  0.003  0.000  0.000  0.000  0.000  0.000  0.000  0.000  0.000  0.000  0.000  0.000  0.000  0.013
    5  0.000  0.000  0.000  0.012  0.000  0.000  0.000  0.000  0.000  0.000  0.000  0.000  0.000  0.000  0.000  0.000  0.013
    6  0.000  0.000  0.000  0.012  0.000  0.000  0.000  0.000  0.000  0.000  0.000  0.000  0.000  0.000  0.000  0.000  0.013
    7  0.003  0.000  0.000  0.000  0.000  0.000  0.215  0.000  0.000  0.001  0.000  0.000  0.000  0.000  0.000  0.000  0.218
    8  0.003  0.000  0.000  0.000  0.000  0.000  0.215  0.000  0.000  0.001  0.000  0.000  0.000  0.000  0.000  0.000  0.219
    9  0.003  0.000  0.000  0.000  0.000  0.000  0.215  0.000  0.000  0.001  0.000  0.000  0.000  0.000  0.000  0.000  0.219
   10  0.003  0.000  0.000  0.000  0.000  0.000  0.215  0.000  0.000  0.001  0.000  0.000  0.000  0.000  0.000  0.000  0.218
tot    0.013  0.036  0.000  0.036  0.001  0.001  0.859  0.001  0.001  0.004  0.000  0.000  0.000  0.000  0.000  0.000  0.953
```

In LAK, on a 10×9×8 mesh, the Fermi level is at 8.7267 eV. The settings and the last cycles are below, and then, as a sample of VASP's projections, those of the highest filled band of spin up at the first k-point. The atoms are 6 O, 4 V, in that order.

```
ENCUT = 500
ISMEAR = 0
SIGMA = 0.1
ISPIN = 2
METAGGA = LAK
LORBIT = 1
RWIGS = 0.85 1.45

       N       E                     dE             d eps       ncg     rms          rms(c)
DAV:  21    -0.677075500288E+02   -0.11301E-04   -0.93187E-05 78192   0.861E-02    0.825E-03
DAV:  22    -0.677075551570E+02   -0.51282E-05   -0.39937E-05 78160   0.623E-02
   1 F= -.67707555E+02 E0= -.67700977E+02  d E =-.131554E-01  mag=     8.0004

band    47 # energy    7.90923067 # occ.  1.00000000
ion      s     py     pz     px    dxy    dyz    dz2    dxz  x2-y2  fy3x2   fxyz   fyz2    fz3   fxz2   fzx2    fx3    tot
    1  0.001  0.010  0.000  0.000  0.000  0.000  0.000  0.000  0.000  0.000  0.000  0.000  0.000  0.000  0.000  0.000  0.012
    2  0.001  0.010  0.000  0.000  0.000  0.000  0.000  0.000  0.000  0.000  0.000  0.000  0.000  0.000  0.000  0.000  0.012
    3  0.000  0.003  0.001  0.009  0.000  0.000  0.000  0.000  0.000  0.000  0.000  0.000  0.000  0.000  0.000  0.000  0.014
    4  0.000  0.003  0.001  0.009  0.000  0.000  0.000  0.000  0.000  0.000  0.000  0.000  0.000  0.000  0.000  0.000  0.014
    5  0.001  0.003  0.000  0.006  0.000  0.000  0.000  0.000  0.000  0.000  0.000  0.000  0.000  0.000  0.000  0.000  0.012
    6  0.001  0.003  0.000  0.006  0.000  0.000  0.000  0.000  0.000  0.000  0.000  0.000  0.000  0.000  0.000  0.000  0.012
    7  0.000  0.002  0.000  0.000  0.065  0.001  0.000  0.062  0.090  0.000  0.000  0.000  0.000  0.001  0.000  0.000  0.221
    8  0.000  0.000  0.000  0.002  0.148  0.045  0.000  0.018  0.007  0.000  0.000  0.000  0.000  0.001  0.000  0.000  0.221
    9  0.000  0.002  0.000  0.000  0.065  0.001  0.000  0.062  0.090  0.000  0.000  0.000  0.000  0.001  0.000  0.000  0.221
   10  0.000  0.000  0.000  0.002  0.148  0.045  0.000  0.018  0.007  0.000  0.000  0.000  0.000  0.001  0.000  0.000  0.221
tot    0.004  0.036  0.004  0.035  0.427  0.093  0.000  0.162  0.194  0.000  0.001  0.001  0.000  0.002  0.001  0.000  0.961
```

The filled states of r²SCAN, per eV and atom, summed from VASP's projections with a Gaussian of standard deviation 0.15 eV, and the two spectra in barns per eV and atom, are below. Rows with next to no filled states are left out.

| Binding energy (eV) | O s | O p | V s | V p | V d | V f | At 1.5 keV | At 6 keV |
| --- | --- | --- | --- | --- | --- | --- | --- | --- |
| -0.4 | 0.000 | 0.000 | 0.000 | 0.000 | 0.003 | 0.000 | 4.7 | 0.0236 |
| -0.2 | 0.000 | 0.006 | 0.000 | 0.000 | 0.047 | 0.000 | 16.6 | 0.0827 |
| 0.0 | 0.000 | 0.030 | 0.001 | 0.002 | 0.239 | 0.002 | 36 | 0.178 |
| 0.2 | 0.000 | 0.046 | 0.002 | 0.003 | 0.381 | 0.004 | 53.2 | 0.261 |
| 0.4 | 0.001 | 0.040 | 0.002 | 0.004 | 0.360 | 0.003 | 63.9 | 0.317 |
| 0.6 | 0.001 | 0.050 | 0.003 | 0.005 | 0.466 | 0.004 | 72.2 | 0.368 |
| 0.8 | 0.001 | 0.053 | 0.004 | 0.006 | 0.500 | 0.005 | 74.5 | 0.388 |
| 1.0 | 0.001 | 0.040 | 0.003 | 0.004 | 0.434 | 0.004 | 66.5 | 0.342 |
| 1.2 | 0.000 | 0.021 | 0.002 | 0.002 | 0.298 | 0.002 | 53.8 | 0.263 |
| 1.4 | 0.000 | 0.017 | 0.001 | 0.002 | 0.293 | 0.002 | 43.4 | 0.198 |
| 1.6 | 0.000 | 0.012 | 0.001 | 0.001 | 0.243 | 0.002 | 31.9 | 0.14 |
| 1.8 | 0.000 | 0.004 | 0.000 | 0.000 | 0.087 | 0.001 | 17.4 | 0.0752 |
| 2.0 | 0.000 | 0.000 | 0.000 | 0.000 | 0.009 | 0.000 | 6.21 | 0.0264 |
| 3.2 | 0.000 | 0.003 | 0.000 | 0.000 | 0.000 | 0.000 | 3.95 | 0.0358 |
| 3.4 | 0.000 | 0.050 | 0.000 | 0.002 | 0.003 | 0.004 | 14.9 | 0.137 |
| 3.6 | 0.000 | 0.264 | 0.003 | 0.012 | 0.021 | 0.019 | 35.8 | 0.332 |
| 3.8 | 0.001 | 0.507 | 0.005 | 0.025 | 0.053 | 0.033 | 58.8 | 0.549 |
| 4.0 | 0.001 | 0.545 | 0.005 | 0.034 | 0.068 | 0.035 | 74.4 | 0.704 |
| 4.2 | 0.002 | 0.535 | 0.005 | 0.042 | 0.071 | 0.032 | 84 | 0.826 |
| 4.4 | 0.002 | 0.567 | 0.007 | 0.054 | 0.079 | 0.033 | 91.6 | 0.957 |
| 4.6 | 0.002 | 0.574 | 0.010 | 0.059 | 0.088 | 0.032 | 94.7 | 1.05 |
| 4.8 | 0.002 | 0.504 | 0.011 | 0.050 | 0.093 | 0.028 | 89.9 | 1.05 |
| 5.0 | 0.002 | 0.410 | 0.012 | 0.037 | 0.092 | 0.022 | 81.7 | 0.998 |
| 5.2 | 0.002 | 0.363 | 0.013 | 0.032 | 0.092 | 0.020 | 77.8 | 0.968 |
| 5.4 | 0.002 | 0.382 | 0.013 | 0.036 | 0.113 | 0.020 | 81.9 | 0.98 |
| 5.6 | 0.002 | 0.438 | 0.012 | 0.040 | 0.159 | 0.020 | 92.7 | 1.02 |
| 5.8 | 0.002 | 0.514 | 0.011 | 0.044 | 0.222 | 0.020 | 106 | 1.1 |
| 6.0 | 0.002 | 0.574 | 0.012 | 0.053 | 0.264 | 0.020 | 117 | 1.21 |
| 6.2 | 0.002 | 0.549 | 0.015 | 0.058 | 0.249 | 0.018 | 120 | 1.31 |
| 6.4 | 0.003 | 0.480 | 0.017 | 0.057 | 0.210 | 0.015 | 117 | 1.39 |
| 6.6 | 0.003 | 0.436 | 0.020 | 0.057 | 0.180 | 0.011 | 114 | 1.52 |
| 6.8 | 0.003 | 0.423 | 0.026 | 0.061 | 0.161 | 0.009 | 115 | 1.77 |
| 7.0 | 0.003 | 0.409 | 0.039 | 0.059 | 0.146 | 0.008 | 121 | 2.18 |
| 7.2 | 0.004 | 0.418 | 0.062 | 0.053 | 0.142 | 0.008 | 126 | 2.61 |
| 7.4 | 0.003 | 0.385 | 0.074 | 0.041 | 0.132 | 0.006 | 122 | 2.8 |
| 7.6 | 0.003 | 0.314 | 0.070 | 0.029 | 0.117 | 0.005 | 104 | 2.55 |
| 7.8 | 0.002 | 0.205 | 0.052 | 0.016 | 0.080 | 0.003 | 74.7 | 1.92 |
| 8.0 | 0.001 | 0.093 | 0.028 | 0.006 | 0.036 | 0.001 | 43.2 | 1.16 |
| 8.2 | 0.000 | 0.031 | 0.010 | 0.001 | 0.012 | 0.000 | 19.2 | 0.537 |
| 8.4 | 0.000 | 0.004 | 0.001 | 0.000 | 0.002 | 0.000 | 6.28 | 0.181 |
| 19.8 | 0.004 | 0.000 | 0.000 | 0.000 | 0.000 | 0.000 | 81.7 | 1.58 |
| 20.0 | 0.098 | 0.000 | 0.001 | 0.010 | 0.005 | 0.003 | 321 | 6.21 |
| 20.2 | 0.640 | 0.000 | 0.005 | 0.056 | 0.038 | 0.020 | 756 | 14.7 |
| 20.4 | 1.306 | 0.000 | 0.014 | 0.095 | 0.100 | 0.036 | 1100 | 21.4 |
| 20.6 | 1.040 | 0.001 | 0.021 | 0.061 | 0.092 | 0.024 | 1040 | 20.3 |
| 20.8 | 0.483 | 0.001 | 0.024 | 0.027 | 0.036 | 0.009 | 711 | 14.1 |
| 21.0 | 0.310 | 0.001 | 0.027 | 0.018 | 0.013 | 0.005 | 436 | 8.89 |
| 21.2 | 0.220 | 0.000 | 0.025 | 0.012 | 0.006 | 0.003 | 280 | 5.86 |
| 21.4 | 0.135 | 0.000 | 0.019 | 0.006 | 0.002 | 0.002 | 180 | 3.84 |
| 21.6 | 0.077 | 0.000 | 0.013 | 0.002 | 0.001 | 0.001 | 104 | 2.27 |
| 21.8 | 0.030 | 0.000 | 0.006 | 0.001 | 0.000 | 0.000 | 50.4 | 1.11 |
| 22.0 | 0.005 | 0.000 | 0.001 | 0.000 | 0.000 | 0.000 | 18.1 | 0.402 |

The peaks at 1.5 keV are below. A peak's place in LAK is the energy that has the same share of the electrons above it.

| Phase | Binding energy (eV) | In LAK (eV) | Height (b/eV per atom) | Made of |
| --- | --- | --- | --- | --- |
| V2O3 | 0.7 ± 0.1 | 0.8 | 74.6 | V d 87% |
| V2O3 | 4.6 ± <0.1 | 4.6 | 94.7 | O p 47%, V p 30%, V d 13% |
| V2O3 | 7.2 ± 0.1 | 7.1 | 126 | V s 33%, O p 26%, V p 22%, V d 16% |
| V2O3 | 20.5 ± 0.5 | 21.0 | 1120 | O s 95% |

### Sn, a competing phase

In r²SCAN, on a 10×10×10 mesh, the Fermi level is at 3.4977 eV. The settings and the last cycles are below, and then, as a sample of VASP's projections, those of the highest filled band at the first k-point. The atoms are 2 Sn, in that order.

```
ENCUT = 500
ISMEAR = 0
SIGMA = 0.1
METAGGA = R2SCAN
LORBIT = 1
RWIGS = 1.39

       N       E                     dE             d eps       ncg     rms          rms(c)
DAV:   8    -0.495012790466E+02    0.39563E-05   -0.34143E-07  1600   0.249E-02    0.929E-04
DAV:   9    -0.495012806446E+02   -0.15980E-05   -0.21674E-07  1624   0.180E-02
   1 F= -.49501281E+02 E0= -.49501095E+02  d E =-.371192E-03

band    12 # energy    2.95001005 # occ.  2.00000000
ion      s     py     pz     px    dxy    dyz    dz2    dxz  x2-y2  fy3x2   fxyz   fyz2    fz3   fxz2   fzx2    fx3    tot
    1  0.392  0.000  0.000  0.000  0.000  0.000  0.000  0.000  0.000  0.000  0.005  0.000  0.000  0.000  0.000  0.000  0.397
    2  0.392  0.000  0.000  0.000  0.000  0.000  0.000  0.000  0.000  0.000  0.005  0.000  0.000  0.000  0.000  0.000  0.397
tot    0.784  0.000  0.000  0.000  0.000  0.000  0.000  0.000  0.000  0.000  0.011  0.000  0.000  0.000  0.000  0.000  0.795
```

In LAK, on a 10×10×10 mesh, the Fermi level is at 3.8306 eV. The settings and the last cycles are below, and then, as a sample of VASP's projections, those of the highest filled band at the first k-point. The atoms are 2 Sn, in that order.

```
ENCUT = 500
ISMEAR = 0
SIGMA = 0.1
METAGGA = LAK
LORBIT = 1
RWIGS = 1.39

       N       E                     dE             d eps       ncg     rms          rms(c)
DAV:  13     0.557989725599E+02    0.81185E-04   -0.12130E-05  2920   0.156E-01    0.916E-03
DAV:  14     0.557989713209E+02   -0.12391E-05   -0.12753E-07  1544   0.168E-02
   1 F= 0.55798971E+02 E0= 0.55799072E+02  d E =-.200949E-03

band    15 # energy    3.80537563 # occ.  1.27852167
ion      s     py     pz     px    dxy    dyz    dz2    dxz  x2-y2  fy3x2   fxyz   fyz2    fz3   fxz2   fzx2    fx3    tot
    1  0.000  0.036  0.174  0.036  0.016  0.003  0.000  0.003  0.000  0.000  0.000  0.000  0.001  0.000  0.000  0.000  0.268
    2  0.000  0.036  0.174  0.036  0.016  0.003  0.000  0.003  0.000  0.000  0.000  0.000  0.001  0.000  0.000  0.000  0.268
tot    0.000  0.071  0.348  0.071  0.031  0.006  0.000  0.006  0.000  0.000  0.000  0.000  0.002  0.000  0.000  0.000  0.536
```

The filled states of r²SCAN, per eV and atom, summed from VASP's projections with a Gaussian of standard deviation 0.15 eV, and the two spectra in barns per eV and atom, are below. Rows with next to no filled states are left out.

| Binding energy (eV) | Sn s | Sn p | Sn d | At 1.5 keV | At 6 keV |
| --- | --- | --- | --- | --- | --- |
| -0.2 | 0.000 | 0.002 | 0.000 | 10.1 | 0.38 |
| 0.0 | 0.001 | 0.017 | 0.001 | 26.7 | 1 |
| 0.2 | 0.000 | 0.041 | 0.003 | 49.3 | 1.86 |
| 0.4 | 0.001 | 0.055 | 0.004 | 74.9 | 2.86 |
| 0.6 | 0.002 | 0.077 | 0.005 | 110 | 4.24 |
| 0.8 | 0.003 | 0.124 | 0.008 | 162 | 6.31 |
| 1.0 | 0.004 | 0.192 | 0.011 | 223 | 8.76 |
| 1.2 | 0.004 | 0.239 | 0.012 | 279 | 11.1 |
| 1.4 | 0.007 | 0.276 | 0.013 | 326 | 13.1 |
| 1.6 | 0.012 | 0.309 | 0.014 | 369 | 15.1 |
| 1.8 | 0.028 | 0.353 | 0.015 | 401 | 16.6 |
| 2.0 | 0.027 | 0.349 | 0.014 | 403 | 16.8 |
| 2.2 | 0.012 | 0.323 | 0.011 | 389 | 16.2 |
| 2.4 | 0.012 | 0.340 | 0.010 | 382 | 16.1 |
| 2.6 | 0.024 | 0.341 | 0.010 | 372 | 15.8 |
| 2.8 | 0.032 | 0.281 | 0.009 | 345 | 14.9 |
| 3.0 | 0.037 | 0.245 | 0.008 | 317 | 13.9 |
| 3.2 | 0.037 | 0.260 | 0.007 | 286 | 12.6 |
| 3.4 | 0.024 | 0.213 | 0.005 | 221 | 9.77 |
| 3.6 | 0.013 | 0.081 | 0.002 | 135 | 6.08 |
| 3.8 | 0.020 | 0.017 | 0.001 | 78.5 | 3.87 |
| 4.0 | 0.053 | 0.021 | 0.002 | 64.4 | 3.5 |
| 4.2 | 0.035 | 0.014 | 0.002 | 63.2 | 3.54 |
| 4.4 | 0.048 | 0.018 | 0.002 | 64.1 | 3.62 |
| 4.6 | 0.046 | 0.017 | 0.002 | 65.1 | 3.69 |
| 4.8 | 0.034 | 0.013 | 0.001 | 73 | 4.16 |
| 5.0 | 0.073 | 0.026 | 0.003 | 95.1 | 5.45 |
| 5.2 | 0.095 | 0.032 | 0.003 | 112 | 6.42 |
| 5.4 | 0.073 | 0.025 | 0.003 | 114 | 6.58 |
| 5.6 | 0.075 | 0.025 | 0.002 | 126 | 7.33 |
| 5.8 | 0.123 | 0.038 | 0.004 | 158 | 9.23 |
| 6.0 | 0.148 | 0.045 | 0.004 | 192 | 11.3 |
| 6.2 | 0.157 | 0.049 | 0.004 | 225 | 13.3 |
| 6.4 | 0.197 | 0.060 | 0.005 | 264 | 15.6 |
| 6.6 | 0.269 | 0.073 | 0.007 | 279 | 16.6 |
| 6.8 | 0.184 | 0.044 | 0.005 | 246 | 14.7 |
| 7.0 | 0.147 | 0.029 | 0.004 | 202 | 12.1 |
| 7.2 | 0.167 | 0.030 | 0.004 | 161 | 9.78 |
| 7.4 | 0.070 | 0.012 | 0.002 | 115 | 6.97 |
| 7.6 | 0.057 | 0.009 | 0.001 | 84.9 | 5.2 |
| 7.8 | 0.075 | 0.011 | 0.002 | 82.7 | 5.11 |
| 8.0 | 0.059 | 0.007 | 0.001 | 104 | 6.44 |
| 8.2 | 0.146 | 0.016 | 0.003 | 147 | 9.16 |
| 8.4 | 0.179 | 0.019 | 0.004 | 188 | 11.8 |
| 8.6 | 0.186 | 0.017 | 0.003 | 224 | 14.1 |
| 8.8 | 0.263 | 0.022 | 0.005 | 258 | 16.4 |
| 9.0 | 0.258 | 0.019 | 0.004 | 279 | 17.8 |
| 9.2 | 0.284 | 0.019 | 0.004 | 282 | 18.1 |
| 9.4 | 0.270 | 0.017 | 0.004 | 259 | 16.7 |
| 9.6 | 0.191 | 0.011 | 0.002 | 219 | 14.2 |
| 9.8 | 0.186 | 0.009 | 0.002 | 183 | 12 |
| 10.0 | 0.148 | 0.006 | 0.001 | 154 | 10.2 |
| 10.2 | 0.129 | 0.004 | 0.001 | 129 | 8.55 |
| 10.4 | 0.110 | 0.003 | 0.001 | 105 | 7.02 |
| 10.6 | 0.083 | 0.002 | 0.000 | 78.9 | 5.31 |
| 10.8 | 0.054 | 0.001 | 0.000 | 50.7 | 3.42 |
| 11.0 | 0.018 | 0.000 | 0.000 | 25 | 1.69 |
| 11.2 | 0.002 | 0.000 | 0.000 | 8.49 | 0.577 |
| 21.4 | 0.000 | 0.000 | 0.007 | 1610 | 21.3 |
| 21.6 | 0.000 | 0.000 | 0.402 | 7700 | 101 |
| 21.8 | 0.001 | 0.001 | 4.526 | 21900 | 288 |
| 22.0 | 0.003 | 0.003 | 13.009 | 38800 | 511 |
| 22.2 | 0.005 | 0.003 | 15.517 | 45500 | 599 |
| 22.4 | 0.003 | 0.005 | 11.475 | 36300 | 478 |
| 22.6 | 0.001 | 0.002 | 3.790 | 19400 | 256 |
| 22.8 | 0.000 | 0.000 | 0.312 | 6590 | 86.9 |
| 23.0 | 0.000 | 0.000 | 0.005 | 1340 | 17.7 |

The peaks at 1.5 keV are below. A peak's place in LAK is the energy that has the same share of the electrons above it.

| Phase | Binding energy (eV) | In LAK (eV) | Height (b/eV per atom) | Made of |
| --- | --- | --- | --- | --- |
| Sn | 1.9 ± <0.1 | 1.9 | 406 | Sn p 82%, Sn d 12% |
| Sn | 6.6 ± 0.1 | 6.7 | 279 | Sn s 72%, Sn p 21% |
| Sn | 9.1 ± 0.1 | 9.2 | 283 | Sn s 88% |
| Sn | 22.2 ± 0.2 | 22.4 | 45500 | Sn d 100% |

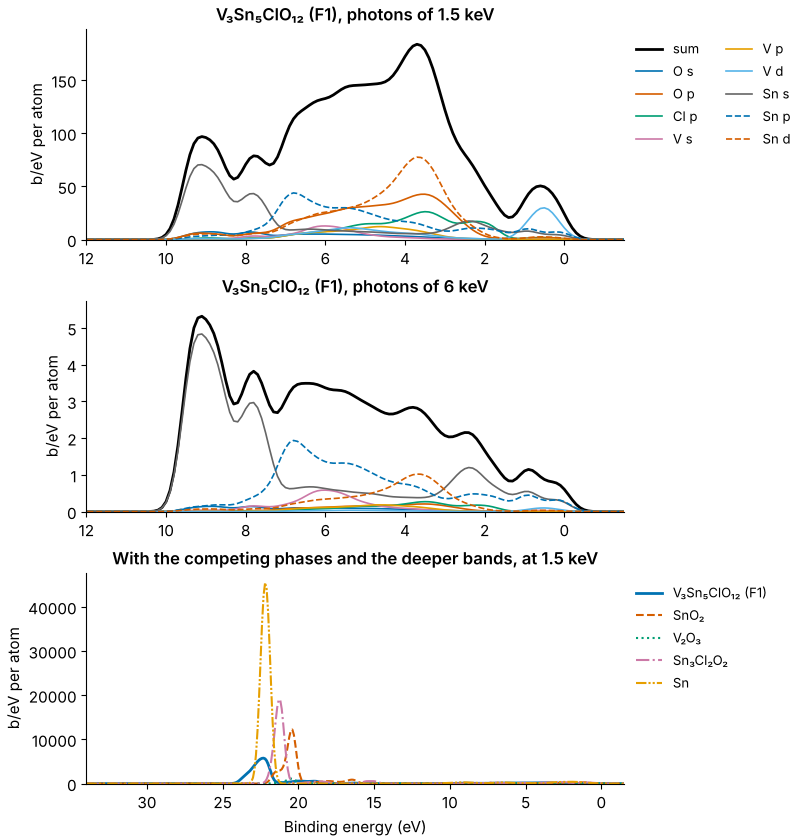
The valence photoemission of V3Sn5ClO12 (F1) in r²SCAN without spin–orbit coupling, by orbital at two photon energies, and beside its competing phases. Each crystal's energies are counted from its own valence top, or Fermi level if it has no gap, and lines are drawn 0.6 eV wide. The first two panels are scaled to the upper band, so a deeper peak may run off them.

### Wall times

Each is the whole time from the start to the converged result. Like runs can differ several times over from one machine to another.

```
VASP, r²SCAN, valence states, V3Sn5ClO12 (F1-1), 63 atoms, 500 eV, 5×5×3 k-points: 133.3 min on 60 virtual CPU cores (Intel(R) Xeon(R) Processor)
VASP, LAK, valence states, V3Sn5ClO12 (F1-1), 63 atoms, 500 eV, 5×5×3 k-points: 109.0 min on 60 virtual CPU cores (Intel(R) Xeon(R) Processor)
VASP, r²SCAN, valence states, SnO2, 6 atoms, 500 eV, 9×6×6 k-points: 0.83 min on 16 virtual CPU cores (AMD EPYC)
VASP, LAK, valence states, SnO2, 6 atoms, 500 eV, 9×6×6 k-points: 0.70 min on 16 virtual CPU cores (AMD EPYC)
VASP, r²SCAN, valence states, V2O3, 10 atoms, 500 eV, 10×9×8 k-points: 92.4 min on 16 virtual CPU cores (Intel(R) Xeon(R) Processor)
VASP, LAK, valence states, V2O3, 10 atoms, 500 eV, 10×9×8 k-points: 25.4 min on 16 virtual CPU cores (Intel(R) Xeon(R) Processor @ 2.80GHz)
VASP, r²SCAN, valence states, Sn, 2 atoms, 500 eV, 10×10×10 k-points: 0.42 min on 16 virtual CPU cores (AMD EPYC)
VASP, LAK, valence states, Sn, 2 atoms, 500 eV, 10×10×10 k-points: 0.57 min on 16 virtual CPU cores (Intel(R) Xeon(R) Processor)
```

## Adsorption of small molecules on V₃Sn₅ClO₁₂, polymorph F1

### Set-up

The slabs are cut from F1-1, the ordering of polymorph F1 that stands for the most weight at 300 K, 93%. Its indices are those of the surface energies.

The adsorption energy is E = E_both − E_slab − E_molecule, which is negative where the molecule binds. It bears on how the crystal takes to air, and on its use as a sensor or a catalyst.

The face is (001), on its best cut. It is the upper side of the (001) slab, whose other side differs and isn't searched. It is in a slab of 63 atoms whose surface cell is 8.51 by 8.51 Å at 66.5°, with one molecule in it. The sites are searched in PET-MAD, an open machine-learned potential trained on r²SCAN, with the D3 dispersion correction added. In each try the molecule is turned at random, lowered at a random place until it touches, and relaxed together with 8 of the slab's atoms. Those over 4 Å under the top are held. So are the magnetic atoms and their nearest neighbours, out to 1.15 times each one's shortest distance, where PET-OMat had relaxed them, since PET-MAD has no spin. Any binding to them is therefore unsure, in either direction. Water is also started split, as OH and H. A molecule counts as split if its own bonds have changed. After each try the molecule is taken away and the face relaxed again. If that lies over 0.05 eV under the clean face, the molecule has also set off a change of the face, and E_slab is the changed face's energy. A try doesn't count if it gains over 6 eV, if it only swaps an H with the slab, or if the molecule or a piece of it ends over 4.5 Å from the slab.

### The search

PET-MAD returned −468.2279 eV for the clean slab, and the following for the molecules alone.

| Molecule | Energy (eV) | Bonds (Å) |
| --- | --- | --- |
| H₂O | −15.3019 | O–H 0.96, O–H 0.96 |
| CO₂ | −24.7570 | C–O 1.16, C–O 1.16 |
| CO | −16.0395 | O–C 1.13 |
| NH₃ | −20.7768 | N–H 1.01, N–H 1.01, N–H 1.01 |

#### H₂O

The contacts are the shortest distance from each of the molecule's elements to the slab, and name the molecule's atom first. The height is its mean above the face's outermost atom.

| Started | Ended | Energy (eV) | E_slab (eV) | Adsorption energy (eV) | Its bonds (Å) | Closest contacts (Å) | Height (Å) | Face's largest move (Å) | Counts |
| --- | --- | --- | --- | --- | --- | --- | --- | --- | --- |
| split | split | −484.5467 | −468.2279 | −1.017 | O–H 0.97 | H–Sn 1.77, O–V 1.88 | 0.87 | 0.18 | yes |
| whole | whole | −484.4220 | −468.2279 | −0.892 | O–H 0.97, O–H 0.97 | H–O 2.13, O–V 2.18 | 1.24 | 0.08 | yes |
| split | split | −484.2968 | −468.2279 | −0.767 | O–H 0.97 | H–V 1.72, O–Sn 2.06 | 0.84 | 0.12 | yes |
| whole | whole | −484.2930 | −468.2279 | −0.763 | O–H 0.96, O–H 0.97 | O–V 2.16, H–O 2.53 | 1.42 | 0.08 | yes |
| whole | whole | −483.9710 | −468.2279 | −0.441 | O–H 0.97, O–H 0.97 | H–O 2.35, O–Sn 2.35 | 1.40 | 0.08 | yes |
| whole | whole | −483.9696 | −468.2279 | −0.440 | O–H 0.97, O–H 0.98 | H–O 2.31, O–Sn 2.35 | 1.37 | 0.08 | yes |
| whole | whole | −483.9662 | −468.2279 | −0.436 | O–H 0.97, O–H 0.97 | H–O 2.22, O–Sn 2.40 | 1.53 | 0.05 | yes |
| whole | whole | −483.9658 | −468.2279 | −0.436 | O–H 0.97, O–H 0.97 | H–O 2.19, O–Sn 2.42 | 1.55 | 0.05 | yes |
| whole | whole | −483.9649 | −468.2279 | −0.435 | O–H 0.97, O–H 0.97 | H–O 2.22, O–Sn 2.41 | 1.53 | 0.05 | yes |
| whole | whole | −483.9619 | −468.2279 | −0.432 | O–H 0.97, O–H 0.97 | H–O 2.32, O–Sn 2.37 | 1.39 | 0.07 | yes |
| whole | whole | −483.8534 | −468.2279 | −0.324 | O–H 0.96, O–H 0.97 | H–O 1.99, O–O 2.81 | 2.62 | 0.05 | yes |
| split | split | −483.8430 | −468.2279 | −0.313 | O–H 0.96 | H–O 0.97, O–Sn 2.06 | 1.05 | 0.88 | yes |
| whole | whole | −483.7764 | −468.2279 | −0.247 | O–H 0.96, O–H 0.96 | O–Sn 3.25, H–O 3.50 | 3.25 | 0.03 | yes |
| split | split | −483.7416 | −468.2279 | −0.212 | O–H 0.96 | H–Sn 1.80, O–Sn 2.11 | 1.11 | 0.48 | yes |
| whole | whole | −483.7313 | −468.2279 | −0.201 | O–H 0.96, O–H 0.96 | O–Sn 3.19, H–Sn 3.71 | 3.51 | 0.02 | yes |
| whole | whole | −483.7009 | −468.2279 | −0.171 | O–H 0.96, O–H 0.96 | O–Sn 3.00, H–O 3.15 | 2.94 | 0.04 | yes |
| whole | whole | −483.6835 | −468.2279 | −0.154 | O–H 0.96, O–H 0.96 | O–Sn 3.25, H–Sn 3.52 | 3.39 | 0.03 | yes |
| whole | whole | −483.6415 | −468.2279 | −0.112 | O–H 0.96, O–H 0.97 | H–Sn 2.73, O–Sn 3.52 | 2.96 | 0.03 | yes |
| split | split | −483.5234 | −468.2279 | 0.006 | O–H 0.96 | H–Sn 1.83, O–Sn 2.07 | 0.90 | 0.27 | yes |
| split | split | −483.3125 | −468.2279 | 0.217 | O–H 0.96 | H–Sn 1.77, O–Sn 2.03 | 1.62 | 0.46 | yes |
| split | split | −483.3123 | −468.2279 | 0.218 | O–H 0.96 | H–Sn 1.76, O–Sn 2.03 | 1.62 | 0.46 | yes |
| split | split | −483.2249 | −468.2279 | 0.305 | O–H 0.96 | H–O 1.00, O–Sn 2.07 | 0.55 | 0.09 | yes |
| split | split | −483.2249 | −468.2279 | 0.305 | O–H 0.96 | H–O 1.00, O–Sn 2.07 | 0.55 | 0.09 | yes |
| split | split | −483.2207 | −468.2279 | 0.309 | O–H 0.96 | H–O 0.99, O–Sn 2.07 | 0.57 | 0.09 | yes |
| split | split | −483.2115 | −468.2279 | 0.318 | O–H 0.96 | H–O 0.99, O–Sn 2.06 | 0.56 | 0.11 | yes |
| split | split | −483.0485 | −468.2279 | 0.481 | O–H 0.96 | H–O 1.00, O–Sn 2.11 | 1.75 | 0.51 | yes |
| split | split | −482.7396 | −468.2279 | 0.790 | O–H 0.96 | H–Sn 1.79, O–Sn 2.01 | 1.39 | 0.68 | yes |
| split | split | −482.4792 | −468.2279 | 1.051 | O–H 0.96 | H–Sn 1.78, O–Sn 2.04 | 1.83 | 0.77 | yes |

#### CO₂

| Started | Ended | Energy (eV) | E_slab (eV) | Adsorption energy (eV) | Its bonds (Å) | Closest contacts (Å) | Height (Å) | Face's largest move (Å) | Counts |
| --- | --- | --- | --- | --- | --- | --- | --- | --- | --- |
| whole | whole | −493.5851 | −468.2279 | −0.600 | C–O 1.15, C–O 1.17 | O–V 2.42, C–O 2.85 | 2.23 | 0.04 | yes |
| whole | whole | −493.4157 | −468.2279 | −0.431 | C–O 1.16, C–O 1.17 | C–O 2.88, O–O 3.05 | 2.72 | 0.01 | yes, though still falling |
| whole | whole | −493.3400 | −468.2279 | −0.355 | C–O 1.16, C–O 1.16 | O–O 3.17, C–Sn 3.69 | 2.93 | 0.02 | yes |
| whole | whole | −493.3355 | −468.2279 | −0.351 | C–O 1.16, C–O 1.16 | O–O 3.20, C–O 3.62 | 2.61 | 0.02 | yes |
| whole | whole | −493.3254 | −468.2279 | −0.341 | C–O 1.16, C–O 1.16 | O–O 3.66, C–Sn 3.74 | 3.51 | 0.02 | yes |
| whole | whole | −493.3229 | −468.2279 | −0.338 | C–O 1.16, C–O 1.16 | O–Sn 3.94, C–Sn 3.98 | 3.78 | 0.02 | yes |
| whole | whole | −493.3180 | −468.2279 | −0.333 | C–O 1.16, C–O 1.16 | O–O 3.34, C–Sn 3.79 | 3.03 | 0.02 | yes |
| whole | whole | −493.3112 | −468.2279 | −0.326 | C–O 1.16, C–O 1.17 | O–Sn 3.95, C–Sn 4.07 | 3.92 | 0.02 | yes |
| whole | whole | −493.2963 | −468.2279 | −0.311 | C–O 1.16, C–O 1.16 | O–Sn 3.08, C–O 3.09 | 2.57 | 0.04 | yes |
| whole | whole | −493.2960 | −468.2279 | −0.311 | C–O 1.16, C–O 1.16 | C–O 2.98, O–O 3.11 | 2.64 | 0.03 | yes |
| whole | whole | −493.2958 | −468.2279 | −0.311 | C–O 1.16, C–O 1.16 | O–Sn 3.75, C–Sn 3.75 | 3.39 | 0.01 | yes |
| whole | whole | −493.2618 | −468.2279 | −0.277 | C–O 1.16, C–O 1.16 | O–O 3.37, C–Sn 3.82 | 3.02 | 0.02 | yes |
| whole | whole | −493.2528 | −468.2279 | −0.268 | C–O 1.16, C–O 1.16 | O–O 3.47, C–Sn 3.74 | 3.57 | 0.01 | yes |
| whole | whole | −493.2501 | −468.2279 | −0.265 | C–O 1.16, C–O 1.17 | O–Sn 2.95, C–O 3.17 | 2.43 | 0.04 | yes |

#### CO

| Started | Ended | Energy (eV) | E_slab (eV) | Adsorption energy (eV) | Its bonds (Å) | Closest contacts (Å) | Height (Å) | Face's largest move (Å) | Counts |
| --- | --- | --- | --- | --- | --- | --- | --- | --- | --- |
| whole | whole | −484.3759 | −468.2279 | −0.109 | O–C 1.13 | C–O 3.18, O–O 3.28 | 2.51 | 0.01 | yes |
| whole | whole | −484.3696 | −468.2279 | −0.102 | O–C 1.13 | C–O 3.24, O–O 3.34 | 2.47 | 0.01 | yes |
| whole | whole | −484.3637 | −468.2279 | −0.096 | O–C 1.13 | C–Sn 4.22, O–Sn 4.27 | 3.99 | 0.01 | yes |
| whole | whole | −484.3636 | −468.2279 | −0.096 | O–C 1.13 | C–Sn 3.44, O–O 3.82 | 3.38 | 0.01 | yes |
| whole | whole | −484.3578 | −468.2279 | −0.090 | O–C 1.13 | C–O 3.58, O–O 3.91 | 2.76 | 0.02 | yes |
| whole | whole | −484.3566 | −468.2279 | −0.089 | O–C 1.13 | C–Sn 3.60, O–Sn 4.04 | 3.67 | 0.01 | yes |
| whole | whole | −484.3548 | −468.2279 | −0.087 | O–C 1.13 | C–O 3.71, O–Sn 3.79 | 2.90 | 0.02 | yes |
| whole | whole | −484.3506 | −468.2279 | −0.083 | O–C 1.13 | C–Sn 3.94, O–Sn 4.07 | 3.60 | 0.01 | yes |
| whole | whole | −484.3414 | −468.2279 | −0.074 | O–C 1.13 | O–O 3.60, C–Sn 3.71 | 2.96 | 0.01 | yes |
| whole | whole | −484.2883 | −468.2279 | −0.021 | O–C 1.13 | O–Sn 3.56, C–O 3.93 | 3.69 | 0.01 | yes |
| whole | whole | −484.2787 | −468.2279 | −0.011 | O–C 1.13 | C–O 3.39, O–O 3.53 | 2.98 | 0.02 | yes |
| whole | whole | −484.2742 | −468.2279 | −0.007 | O–C 1.13 | C–Sn 3.61, O–O 3.72 | 2.84 | 0.01 | yes |
| whole | whole | −484.2668 | −468.2279 | 0.001 | O–C 1.13 | C–O 3.34, O–O 3.36 | 2.67 | 0.02 | yes |
| whole | whole | −484.2626 | −468.2279 | 0.005 | O–C 1.13 | C–O 3.43, O–Sn 3.49 | 2.54 | 0.02 | yes |

#### NH₃

| Started | Ended | Energy (eV) | E_slab (eV) | Adsorption energy (eV) | Its bonds (Å) | Closest contacts (Å) | Height (Å) | Face's largest move (Å) | Counts |
| --- | --- | --- | --- | --- | --- | --- | --- | --- | --- |
| whole | whole | −490.1827 | −468.2279 | −1.178 | N–H 1.01, N–H 1.02, N–H 1.02 | N–V 2.20, H–O 2.50 | 1.40 | 0.06 | yes |
| whole | whole | −490.1819 | −468.2279 | −1.177 | N–H 1.01, N–H 1.02, N–H 1.02 | N–V 2.20, H–O 2.46 | 1.41 | 0.07 | yes |
| whole | whole | −489.7344 | −468.2279 | −0.730 | N–H 1.01, N–H 1.02, N–H 1.02 | N–Sn 2.33, H–O 2.55 | 1.55 | 0.06 | yes |
| whole | whole | −489.7334 | −468.2279 | −0.729 | N–H 1.01, N–H 1.02, N–H 1.02 | N–Sn 2.33, H–O 2.49 | 1.55 | 0.07 | yes |
| whole | whole | −489.7232 | −468.2279 | −0.719 | N–H 1.01, N–H 1.02, N–H 1.02 | N–Sn 2.33, H–O 2.55 | 1.55 | 0.05 | yes |
| whole | whole | −489.7222 | −468.2279 | −0.717 | N–H 1.01, N–H 1.02, N–H 1.02 | N–Sn 2.33, H–O 2.45 | 1.56 | 0.07 | yes |
| whole | whole | −489.7190 | −468.2279 | −0.714 | N–H 1.01, N–H 1.02, N–H 1.02 | N–Sn 2.33, H–O 2.46 | 1.57 | 0.06 | yes |
| whole | whole | −489.3474 | −468.2279 | −0.343 | N–H 1.01, N–H 1.01, N–H 1.01 | H–O 2.53, N–Sn 2.74 | 2.83 | 0.09 | yes |
| whole | whole | −489.3437 | −468.2279 | −0.339 | N–H 1.01, N–H 1.01, N–H 1.01 | H–O 2.61, N–Sn 2.76 | 2.84 | 0.09 | yes |
| whole | whole | −489.3431 | −468.2279 | −0.338 | N–H 1.01, N–H 1.01, N–H 1.01 | H–O 2.49, N–Sn 2.74 | 2.82 | 0.09 | yes |
| whole | whole | −489.2559 | −468.2279 | −0.251 | N–H 1.01, N–H 1.01, N–H 1.01 | N–Sn 2.91, H–Sn 3.25 | 3.12 | 0.05 | yes |
| whole | whole | −489.1890 | −468.2279 | −0.184 | N–H 1.01, N–H 1.01, N–H 1.01 | N–Sn 3.08, H–Sn 3.41 | 3.15 | 0.05 | yes |
| whole | whole | −489.0938 | −468.2279 | −0.089 | N–H 1.01, N–H 1.01, N–H 1.01 | H–O 2.25, N–O 3.17 | 2.09 | 0.03 | yes |
| whole | whole | −489.0662 | −468.2279 | −0.061 | N–H 1.01, N–H 1.01, N–H 1.01 | H–Sn 3.20, N–Sn 3.72 | 3.07 | 0.02 | yes |

For the most strongly bound try, NH₃, E = −490.1827 − (−468.2279) − (−20.7768) = −1.178 eV. The whole search took 4 minutes on a machine with 60 CPU cores.

### The check in DFT

These lowest tries are run as they are in r²SCAN+rVV10+U, with a dipole correction, a 600 eV cutoff and a 5×5×1 mesh. Forces remain, since DFT relaxes nothing here and the held atoms never moved. All the spins start parallel, as in the lowest order that fits the crystal's cell. No other order or filling of the orbitals was tried in the slabs. U is 2.7 eV on V, as calculated for this crystal. The crystal's cell and atoms were relaxed without U, and are kept. For the clean slab VASP printed:

```
       N       E                     dE             d eps       ncg     rms          rms(c)
DAV:   1    -0.837999482943E+03   -0.83800E+03   -0.14441E+01 35190   0.368E+01    0.609E+00
DAV:   2    -0.837664542350E+03    0.33494E+00   -0.22355E+00 36810   0.166E+01    0.382E+00
DAV:   3    -0.837617056783E+03    0.47486E-01   -0.51468E-01 36705   0.901E+00    0.289E+00
DAV:   4    -0.837651882404E+03   -0.34826E-01   -0.25387E-01 37350   0.432E+00    0.212E+00
DAV:   5    -0.837672911305E+03   -0.21029E-01   -0.90144E-02 37440   0.318E+00    0.120E+00
DAV:   6    -0.837682376967E+03   -0.94657E-02   -0.47973E-02 37440   0.201E+00    0.564E-01
DAV:   7    -0.837684139579E+03   -0.17626E-02   -0.12826E-02 37440   0.151E+00    0.409E-01
DAV:   8    -0.837685233379E+03   -0.10938E-02   -0.68035E-03 37215   0.643E-01    0.307E-01
DAV:   9    -0.837685831657E+03   -0.59828E-03   -0.26435E-03 33870   0.895E-01    0.171E-01
DAV:  10    -0.837686087738E+03   -0.25608E-03   -0.28291E-03 32760   0.502E-01    0.938E-02
DAV:  11    -0.837686087675E+03    0.63046E-07   -0.10263E-03 33120   0.253E-01    0.819E-02
DAV:  12    -0.837686092240E+03   -0.45653E-05   -0.13089E-04 17040   0.124E-01
   1 F= -.83768609E+03 E0= -.83766722E+03  d E =-.377475E-01  mag=    13.2622

  FREE ENERGIE OF THE ION-ELECTRON SYSTEM (eV)
  ---------------------------------------------------
  free  energy   TOTEN  =      -837.68609224 eV

  energy  without entropy=     -837.64834473  energy(sigma->0) =     -837.66721849

 dipolmoment           0.000000      0.000000     -1.048652 electrons x Angstroem
```

With NH₃:

```
       N       E                     dE             d eps       ncg     rms          rms(c)
DAV:   1    -0.859171765811E+03   -0.85917E+03   -0.14154E+01 35085   0.352E+01    0.583E+00
DAV:   2    -0.858958102892E+03    0.21366E+00   -0.23180E+00 37095   0.176E+01    0.380E+00
DAV:   3    -0.858957519238E+03    0.58365E-03   -0.48795E-01 36615   0.860E+00    0.290E+00
DAV:   4    -0.858983234250E+03   -0.25715E-01   -0.26539E-01 37365   0.592E+00    0.191E+00
DAV:   5    -0.858999689486E+03   -0.16455E-01   -0.12328E-01 37440   0.360E+00    0.111E+00
DAV:   6    -0.859005901737E+03   -0.62123E-02   -0.39680E-02 37440   0.243E+00    0.550E-01
DAV:   7    -0.859006544395E+03   -0.64266E-03   -0.18852E-02 37440   0.135E+00    0.406E-01
DAV:   8    -0.859005988346E+03    0.55605E-03   -0.49571E-03 37440   0.674E-01    0.325E-01
DAV:   9    -0.859005920678E+03    0.67669E-04   -0.21248E-03 30165   0.700E-01    0.169E-01
DAV:  10    -0.859006627949E+03   -0.70727E-03   -0.21938E-03 33240   0.425E-01    0.839E-02
DAV:  11    -0.859006746885E+03   -0.11894E-03   -0.51069E-04 23280   0.279E-01    0.745E-02
DAV:  12    -0.859007022576E+03   -0.27569E-03   -0.11051E-04 15960   0.130E-01    0.623E-02
DAV:  13    -0.859007671806E+03   -0.64923E-03   -0.58839E-04 22425   0.174E-01    0.464E-02
DAV:  14    -0.859007781800E+03   -0.10999E-03   -0.31074E-04 20625   0.130E-01    0.452E-02
DAV:  15    -0.859007823805E+03   -0.42005E-04   -0.74157E-05 16650   0.792E-02
   1 F= -.85900782E+03 E0= -.85898941E+03  d E =-.368329E-01  mag=    13.1217

  FREE ENERGIE OF THE ION-ELECTRON SYSTEM (eV)
  ---------------------------------------------------
  free  energy   TOTEN  =      -859.00782380 eV

  energy  without entropy=     -858.97099089  energy(sigma->0) =     -858.98940735

 dipolmoment           0.000000      0.000000     -1.278195 electrons x Angstroem

 POSITION                                       TOTAL-FORCE (eV/Angst)
 -----------------------------------------------------------------------------------
      8.10272      6.27752     20.30532        -0.073752      0.021254     -0.026923
      7.30950      4.89075     20.69469        -0.016523     -0.033482      0.009522
      8.91980      4.85739     20.34497        -0.003010     -0.074531     -0.006054
      8.03074      5.28419     20.09988         0.131108      0.087181      0.220808
      3.53476      2.38568      7.59336        -0.125103      0.485910      0.928961
      8.59348      7.72171      7.63651        -0.188680      0.514796      0.829927
     10.56021      4.74180      7.67859         0.350145     -0.404965      0.648222
      7.90088      5.18091      8.92380        -0.040566     -0.006990      0.291231
      1.27153      2.55688      9.10381        -0.225683     -0.016875      0.004997
      2.79589      0.12881      9.11824        -0.190610     -0.335092      0.009833
      3.58168      2.34392     10.14570         0.162510      0.075502      0.043339
     10.22202      4.85645     10.25433        -0.189641      0.036358      0.137798
      8.50859      7.48028     10.20963        -0.104155     -0.089319      0.129305
      5.42523      7.31132     11.47533         0.180303     -0.460969      0.154903
      8.85939      2.07071     11.47537        -0.193922      0.337771     -0.162586
      7.17844      4.71371     11.51604        -0.011960      0.165727      0.164281
      2.67926      1.76364     12.56820         0.077324      0.045253      0.158573
      7.84381      6.94821     12.79817         0.022962     -0.254651      0.201444
      9.49330      4.43232     12.80115        -0.303828      0.065749      0.299870
      5.90424      5.64120     13.89371         0.035941     -0.164540      0.385969
      7.52148      3.17626     13.89568        -0.148565      0.073964      0.387703
      0.70390      0.47044     13.94475         0.326946      0.232155      0.053036
      2.96839      5.67429     14.63502         0.102773     -0.008287      0.204660
      6.37804      0.47107     14.63641         0.021382      0.093810      0.108571
      4.64902      3.05634     14.67794         0.531217      0.318460      0.214638
      8.55441      5.61907     15.01152        -0.378470     -0.276696     -0.010936
      1.83417      3.06022     15.11227        -0.579229     -0.083843     -0.171911
      3.52708      0.46646     15.11280        -0.301208     -0.483889     -0.174968
      8.06597      1.50281     16.41683         0.071969      0.640892      0.265222
      4.58909      6.80868     16.41693         0.620774     -0.200562      0.260452
      6.34226      4.16577     16.50227         0.035513      0.021476     -0.197940
     10.26084      6.73334     16.74853        -0.338740     -0.203890      0.401514
      5.14985      1.51369     16.84155         0.306798      0.125006      0.429950
      3.43647      4.13222     16.84374         0.230733      0.243957      0.431906
      9.16182      4.20883     17.53332        -0.495291      0.046150     -0.052473
      7.50783      6.73504     17.53664        -0.163669     -0.457777     -0.063449
      2.42577      1.59702     17.58923        -0.375025     -0.272303      0.407624
      7.30115      2.96113     18.95665        -0.645170     -0.565569     -0.249548
      5.62034      5.52856     18.95899        -0.807316     -0.371956     -0.252103
      0.41568      0.28117     18.90242         0.364575      0.216241     -0.002176
      4.65297      4.97258      9.38981         0.121423      0.053711     -0.010470
      6.50146      2.36389      9.28688         0.133360      0.085887      0.048382
     11.61959      7.60205      8.60232        -0.150283     -0.090649      0.099583
      4.38200      1.00069      8.72371         0.793748     -0.535850     -0.651786
      2.73727      3.47581      8.64031        -0.076747      0.314589     -0.856446
      1.95608      1.27146     10.55534        -0.301009     -0.223543     -0.108073
      7.79492      5.11793     13.49546         0.154651      0.099131     -0.716750
     11.52169      7.56193     15.42119         0.139412      0.065051      0.044636
      8.45544      7.38728     15.94641        -0.096044      0.876287      0.274025
     10.14051      4.82213     15.94911         0.737501     -0.440166      0.227249
      3.35708      2.21196     15.99298         0.289762      0.173261     -0.112780
      7.29834      4.79399     18.08711         0.537492      0.334620     -0.015814
      9.66361      6.30933      8.79683        -0.015346     -0.061291     -0.224048
      8.42384      3.67157     10.27306         0.210448     -0.172596     -0.268119
      6.69955      6.26365     10.24883        -0.136393      0.290450     -0.234314
      4.46901      2.93722     12.15970         0.106755      0.115407     -0.470260
      6.12301      0.28255     12.28261        -0.008542      0.170082     -0.495979
      2.69659      5.51458     12.28407         0.111774     -0.097592     -0.626171
      5.99898      7.62536     13.42465         0.044157      0.356207     -0.271557
      9.37735      2.47004     13.42469         0.385789     -0.091019     -0.244769
      4.76757      5.00841     15.45320        -0.347717     -0.013707      0.094282
      6.48719      2.38456     15.45589        -0.175729     -0.268018      0.065529
      5.62019      7.39045     18.09576         0.260621     -0.258950     -0.657929
      9.01127      2.21707     18.09551        -0.144756      0.362756     -0.607864
     10.57881      6.93237     18.85870        -0.238885     -0.129379     -0.336532
      5.51146      1.77015     18.95017         0.048359     -0.090375     -0.168551
      3.81737      4.35245     18.95263        -0.056658      0.094272     -0.188665
 -----------------------------------------------------------------------------------
    total drift:                               -0.009385      0.000708      0.149242
```

For NH₃ alone:

```
  FREE ENERGIE OF THE ION-ELECTRON SYSTEM (eV)
  ---------------------------------------------------
  free  energy   TOTEN  =       -20.19720939 eV

  energy  without entropy=      -20.19720939  energy(sigma->0) =      -20.19720939
```

So E = −858.9894 − (−837.6672) − (−20.1972) = −1.125 eV, against PET-MAD's −1.178. The largest force on the molecule's atoms is 0.27 eV/Å.

With H₂O, split:

```
       N       E                     dE             d eps       ncg     rms          rms(c)
DAV:   1    -0.855592824176E+03   -0.85559E+03   -0.23891E+01 34635   0.470E+01    0.129E+01
DAV:   2    -0.852998204342E+03    0.25946E+01   -0.75647E+00 33825   0.275E+01    0.499E+00
DAV:   3    -0.853114958980E+03   -0.11675E+00   -0.23106E+00 36645   0.129E+01    0.664E+00
DAV:   4    -0.853078383886E+03    0.36575E-01   -0.43153E-01 35295   0.851E+00    0.392E+00
DAV:   5    -0.853112981804E+03   -0.34598E-01   -0.30624E-01 36105   0.854E+00    0.286E+00
DAV:   6    -0.853150553890E+03   -0.37572E-01   -0.29274E-01 36690   0.724E+00    0.227E+00
DAV:   7    -0.853163338209E+03   -0.12784E-01   -0.19022E-01 36420   0.551E+00    0.124E+00
DAV:   8    -0.853172876456E+03   -0.95382E-02   -0.68478E-02 37410   0.275E+00    0.923E-01
DAV:   9    -0.853175900742E+03   -0.30243E-02   -0.22564E-02 37440   0.208E+00    0.383E-01
DAV:  10    -0.853177615033E+03   -0.17143E-02   -0.12043E-02 35580   0.964E-01    0.503E-01
DAV:  11    -0.853177880001E+03   -0.26497E-03   -0.34085E-03 36975   0.494E-01    0.472E-01
DAV:  12    -0.853178116410E+03   -0.23641E-03   -0.11668E-03 25560   0.452E-01    0.338E-01
DAV:  13    -0.853179558588E+03   -0.14422E-02   -0.21449E-03 30375   0.464E-01    0.173E-01
DAV:  14    -0.853180423782E+03   -0.86519E-03   -0.17050E-03 27045   0.476E-01    0.120E-01
DAV:  15    -0.853180707074E+03   -0.28329E-03   -0.11186E-03 30240   0.274E-01    0.103E-01
DAV:  16    -0.853181178119E+03   -0.47105E-03   -0.56077E-04 21735   0.279E-01    0.886E-02
DAV:  17    -0.853182074947E+03   -0.89683E-03   -0.18886E-03 26715   0.459E-01    0.101E-01
DAV:  18    -0.853182245857E+03   -0.17091E-03   -0.75961E-04 27225   0.188E-01    0.932E-02
DAV:  19    -0.853182237299E+03    0.85576E-05   -0.78346E-05 15705   0.124E-01
   1 F= -.85318224E+03 E0= -.85316589E+03  d E =-.326920E-01  mag=    13.6155

  FREE ENERGIE OF THE ION-ELECTRON SYSTEM (eV)
  ---------------------------------------------------
  free  energy   TOTEN  =      -853.18223730 eV

  energy  without entropy=     -853.14954527  energy(sigma->0) =     -853.16589128

 dipolmoment           0.000000      0.000000     -0.670568 electrons x Angstroem

 POSITION                                       TOTAL-FORCE (eV/Angst)
 -----------------------------------------------------------------------------------
      7.64798      5.81647     20.22783         0.117070      0.070742     -0.044621
      3.11873      0.21546     19.71311        -0.077868      0.037980      0.191268
      3.53476      2.38568      7.59336        -0.129368      0.486968      0.932524
      8.59348      7.72171      7.63651        -0.184556      0.516715      0.829488
     10.56021      4.74180      7.67859         0.354968     -0.409166      0.649535
      7.90088      5.18091      8.92380        -0.001774      0.016285      0.263032
      1.27153      2.55688      9.10381        -0.196991      0.013548     -0.023740
      2.79589      0.12881      9.11824        -0.154288     -0.324757     -0.019950
      3.58168      2.34392     10.14570         0.217711      0.109424      0.081600
     10.22202      4.85645     10.25433        -0.118536      0.083684      0.166320
      8.50859      7.48028     10.20963        -0.036297     -0.042588      0.164693
      5.42523      7.31132     11.47533         0.152230     -0.457980      0.030117
      8.85939      2.07071     11.47537        -0.203575      0.312376     -0.287827
      7.17844      4.71371     11.51604        -0.063191      0.128062     -0.061221
      2.67926      1.76364     12.56820         0.269564      0.169160     -0.098915
      7.84381      6.94821     12.79817         0.281529      0.019042     -0.066489
      9.49330      4.43232     12.80115         0.038467      0.176274      0.032011
      5.90424      5.64120     13.89371         0.098645     -0.150052      0.125908
      7.52148      3.17626     13.89568        -0.110624      0.056117      0.184655
      0.70390      0.47044     13.94475         0.348223      0.322940     -0.264089
      2.96839      5.67429     14.63502         0.004037     -0.132275     -0.411623
      6.37804      0.47107     14.63641         0.088275      0.133419     -0.390982
      4.64902      3.05634     14.67794         0.513894      0.374380     -0.204167
      8.55441      5.61907     15.01152        -0.381113     -0.311377     -0.227815
      1.83417      3.06022     15.11227        -0.677759     -0.034928     -0.470199
      3.52708      0.46646     15.11280        -0.307252     -0.358793     -0.519879
      8.06597      1.50281     16.41683        -0.102372      0.791523     -0.026135
      4.58909      6.80868     16.41693         0.616968      0.108930      0.499474
      6.34226      4.16577     16.50227        -0.154059     -0.256726     -0.698523
     10.26084      6.73334     16.74853        -0.519675     -0.354943      0.441208
      5.14985      1.51369     16.84155         0.327288      0.113901      0.582779
      3.43647      4.13222     16.84374         0.174657      0.194144      0.445364
      9.16182      4.20883     17.53332         0.067579     -0.887785     -0.509866
      7.50783      6.73504     17.53664        -0.330738     -0.064098     -1.392262
      2.42577      1.59702     17.58923        -1.007764      0.493044      0.140240
      7.30115      2.96113     18.95665        -0.428059     -1.072296     -0.561988
      5.62034      5.52856     18.95899        -1.555034     -1.128635     -0.298061
      0.38122      0.27354     18.85750        -0.097614      0.614789      0.036758
      8.23626      5.35043     19.62026         0.687051      0.349201      0.986915
      4.65297      4.97258      9.38981         0.100071      0.040167     -0.023744
      6.50146      2.36389      9.28688         0.110575      0.069615      0.035307
     11.61959      7.60205      8.60232        -0.153022     -0.093679      0.097643
      4.38200      1.00069      8.72371         0.782527     -0.549409     -0.673182
      2.73727      3.47581      8.64031        -0.098450      0.312107     -0.871500
      1.95608      1.27146     10.55534        -0.338186     -0.249494      0.010233
      7.79492      5.11793     13.49546         0.015027      0.043898     -0.159285
     11.52169      7.56193     15.42119         0.624563     -0.145160      0.745032
      8.45544      7.38728     15.94641        -0.626903      0.451782      1.002418
     10.14051      4.82213     15.94911         0.580319     -0.559635      0.554174
      3.35708      2.21196     15.99298         0.093229     -0.040898      0.331198
      7.29834      4.79399     18.08711         0.964942      0.917518      0.775634
      9.66361      6.30933      8.79683        -0.030568     -0.068788     -0.263537
      8.42384      3.67157     10.27306         0.165628     -0.172370     -0.123816
      6.69955      6.26365     10.24883        -0.148623      0.258605     -0.092038
      4.46901      2.93722     12.15970        -0.037881      0.031065     -0.161997
      6.12301      0.28255     12.28261        -0.221764      0.044290     -0.118315
      2.69659      5.51458     12.28407        -0.078668     -0.246335     -0.181107
      5.99898      7.62536     13.42465        -0.009026      0.260586      0.357096
      9.37735      2.47004     13.42469         0.320191     -0.101133      0.320631
      4.77127      5.02223     15.46867        -0.152463      0.156131      0.597752
      6.48447      2.38488     15.46180        -0.081951     -0.063800      0.462445
      5.66920      7.43599     18.27552         0.707536     -0.300846     -0.412396
      8.99115      2.20556     18.09172        -0.247897      0.081310     -1.129640
     10.45034      6.84501     18.89860        -0.362145     -0.094997     -0.348630
      5.51513      1.75090     18.98835         0.158639     -0.020941     -0.487203
      3.82671      4.37467     18.96561         0.444653      0.334166     -0.448710
 -----------------------------------------------------------------------------------
    total drift:                               -0.003611      0.013998      0.120025
```

For H₂O alone:

```
  FREE ENERGIE OF THE ION-ELECTRON SYSTEM (eV)
  ---------------------------------------------------
  free  energy   TOTEN  =       -15.06444121 eV

  energy  without entropy=      -15.06444121  energy(sigma->0) =      -15.06444121
```

So E = −853.1659 − (−837.6672) − (−15.0644) = −0.434 eV, against PET-MAD's −1.017. The largest force on the molecule's atoms is 1.25 eV/Å.

With H₂O:

```
       N       E                     dE             d eps       ncg     rms          rms(c)
DAV:   1    -0.853785696330E+03   -0.85379E+03   -0.14048E+01 35760   0.370E+01    0.570E+00
DAV:   2    -0.853571309118E+03    0.21439E+00   -0.24103E+00 37260   0.186E+01    0.381E+00
DAV:   3    -0.853577335877E+03   -0.60268E-02   -0.51150E-01 36630   0.838E+00    0.291E+00
DAV:   4    -0.853604100518E+03   -0.26765E-01   -0.25459E-01 37350   0.587E+00    0.192E+00
DAV:   5    -0.853621608516E+03   -0.17508E-01   -0.12880E-01 37440   0.395E+00    0.108E+00
DAV:   6    -0.853628222959E+03   -0.66144E-02   -0.40663E-02 37440   0.261E+00    0.543E-01
DAV:   7    -0.853628957025E+03   -0.73407E-03   -0.20256E-02 37440   0.138E+00    0.414E-01
DAV:   8    -0.853628680541E+03    0.27648E-03   -0.48673E-03 37440   0.656E-01    0.345E-01
DAV:   9    -0.853628396923E+03    0.28362E-03   -0.23199E-03 30915   0.745E-01    0.177E-01
DAV:  10    -0.853629076177E+03   -0.67925E-03   -0.25579E-03 33135   0.457E-01    0.102E-01
DAV:  11    -0.853629140029E+03   -0.63851E-04   -0.50781E-04 24000   0.290E-01
   1 F= -.85362914E+03 E0= -.85361012E+03  d E =-.380392E-01  mag=    13.1408

  FREE ENERGIE OF THE ION-ELECTRON SYSTEM (eV)
  ---------------------------------------------------
  free  energy   TOTEN  =      -853.62914003 eV

  energy  without entropy=     -853.59110079  energy(sigma->0) =     -853.61012041

 dipolmoment           0.000000      0.000000     -1.140882 electrons x Angstroem

 POSITION                                       TOTAL-FORCE (eV/Angst)
 -----------------------------------------------------------------------------------
      8.40771      6.24678     20.07195        -0.105831     -0.058759     -0.020388
      7.12441      5.46619     20.46151        -0.081455      0.054159     -0.017798
      3.53476      2.38568      7.59336        -0.125234      0.488134      0.929387
      8.59348      7.72171      7.63651        -0.191765      0.516478      0.828145
     10.56021      4.74180      7.67859         0.351992     -0.408009      0.648620
      7.90088      5.18091      8.92380        -0.042361     -0.009638      0.288996
      1.27153      2.55688      9.10381        -0.223948     -0.019245      0.005139
      2.79589      0.12881      9.11824        -0.195131     -0.333019      0.010492
      3.58168      2.34392     10.14570         0.163920      0.077006      0.047286
     10.22202      4.85645     10.25433        -0.185076      0.035537      0.145144
      8.50859      7.48028     10.20963        -0.104018     -0.087071      0.134779
      5.42523      7.31132     11.47533         0.174745     -0.462589      0.163164
      8.85939      2.07071     11.47537        -0.195371      0.334523     -0.155445
      7.17844      4.71371     11.51604        -0.013327      0.164801      0.177431
      2.67926      1.76364     12.56820         0.075704      0.044469      0.168641
      7.84381      6.94821     12.79817         0.018497     -0.260476      0.211229
      9.49330      4.43232     12.80115        -0.308003      0.067395      0.307597
      5.90424      5.64120     13.89371         0.024608     -0.176474      0.412122
      7.52148      3.17626     13.89568        -0.160449      0.070173      0.410426
      0.70390      0.47044     13.94475         0.327764      0.218788      0.066083
      2.96839      5.67429     14.63502         0.101148      0.032469      0.227142
      6.37804      0.47107     14.63641        -0.014041      0.090485      0.099949
      4.64902      3.05634     14.67794         0.541290      0.333438      0.234332
      8.55441      5.61907     15.01152        -0.382362     -0.278873      0.001875
      1.83417      3.06022     15.11227        -0.589280     -0.077608     -0.170735
      3.52708      0.46646     15.11280        -0.298788     -0.484075     -0.151509
      8.06597      1.50281     16.41683         0.081181      0.608986      0.249470
      4.58909      6.80868     16.41693         0.662143     -0.236613      0.276642
      6.34226      4.16577     16.50227         0.150677      0.064251     -0.056734
     10.26084      6.73334     16.74853        -0.326265     -0.216081      0.413742
      5.14985      1.51369     16.84155         0.318702      0.133796      0.475213
      3.43647      4.13222     16.84374         0.229889      0.237601      0.371744
      9.16182      4.20883     17.53332        -0.479850      0.018062      0.014743
      7.50783      6.73504     17.53664        -0.118517     -0.609104     -0.028692
      2.42577      1.59702     17.58923        -0.499366     -0.121286      0.435363
      7.30115      2.96113     18.95665        -0.592633     -0.365138     -0.307137
      5.62034      5.52856     18.95899        -0.696257     -0.445348     -0.111880
      0.41085      0.28445     18.90047         0.334225      0.261975     -0.001773
      8.00490      5.36010     20.07018         0.176665      0.004803      0.225984
      4.65297      4.97258      9.38981         0.127772      0.058699     -0.010133
      6.50146      2.36389      9.28688         0.138049      0.087733      0.048542
     11.61959      7.60205      8.60232        -0.154478     -0.093183      0.097795
      4.38200      1.00069      8.72371         0.798061     -0.537289     -0.647666
      2.73727      3.47581      8.64031        -0.077343      0.317015     -0.852586
      1.95608      1.27146     10.55534        -0.300811     -0.222418     -0.104887
      7.79492      5.11793     13.49546         0.155948      0.093710     -0.733742
     11.52169      7.56193     15.42119         0.113164      0.084628      0.038138
      8.45544      7.38728     15.94641        -0.051888      0.905745      0.255265
     10.14051      4.82213     15.94911         0.758079     -0.441580      0.204186
      3.35708      2.21196     15.99298         0.306429      0.180994     -0.096364
      7.29834      4.79399     18.08711         0.407672      0.181921     -0.331475
      9.66361      6.30933      8.79683        -0.017404     -0.058186     -0.232930
      8.42384      3.67157     10.27306         0.205989     -0.178944     -0.280002
      6.69955      6.26365     10.24883        -0.141144      0.293353     -0.246729
      4.46901      2.93722     12.15970         0.101994      0.109225     -0.477282
      6.12301      0.28255     12.28261        -0.016244      0.165077     -0.494205
      2.69659      5.51458     12.28407         0.097256     -0.103713     -0.641877
      5.99898      7.62536     13.42465         0.044632      0.361455     -0.291776
      9.37735      2.47004     13.42469         0.385769     -0.088662     -0.263245
      4.76707      5.00826     15.45382        -0.372700     -0.009659      0.065445
      6.48680      2.38304     15.45672        -0.189696     -0.286991      0.026576
      5.61971      7.39393     18.09051         0.255877     -0.183972     -0.544522
      9.00553      2.22153     18.09811        -0.098289      0.301391     -0.670896
     10.60112      6.90200     18.86034        -0.220431     -0.123158     -0.356581
      5.51380      1.77401     18.95946        -0.002461     -0.097516     -0.197065
      3.80894      4.35895     18.95255        -0.057627      0.076401     -0.220773
 -----------------------------------------------------------------------------------
    total drift:                               -0.010282      0.013319     -0.001293
```

So E = −853.6101 − (−837.6672) − (−15.0644) = −0.878 eV, against PET-MAD's −0.892. The largest force on the molecule's atoms is 0.29 eV/Å.

With CO₂:

```
       N       E                     dE             d eps       ncg     rms          rms(c)
DAV:   1    -0.863530481623E+03   -0.86353E+03   -0.14386E+01 35670   0.359E+01    0.596E+00
DAV:   2    -0.863310073753E+03    0.22041E+00   -0.20374E+00 36390   0.157E+01    0.366E+00
DAV:   3    -0.863286711976E+03    0.23362E-01   -0.44669E-01 36990   0.913E+00    0.285E+00
DAV:   4    -0.863323317912E+03   -0.36606E-01   -0.27977E-01 37440   0.444E+00    0.197E+00
DAV:   5    -0.863342378933E+03   -0.19061E-01   -0.11222E-01 37440   0.480E+00    0.116E+00
DAV:   6    -0.863349126868E+03   -0.67479E-02   -0.83326E-02 37440   0.421E+00    0.645E-01
DAV:   7    -0.863347925658E+03    0.12012E-02   -0.27583E-02 37440   0.205E+00    0.482E-01
DAV:   8    -0.863348304760E+03   -0.37910E-03   -0.98180E-03 37440   0.847E-01    0.378E-01
DAV:   9    -0.863347194221E+03    0.11105E-02   -0.34983E-03 31800   0.118E+00    0.190E-01
DAV:  10    -0.863347585412E+03   -0.39119E-03   -0.32712E-03 34200   0.586E-01    0.112E-01
DAV:  11    -0.863347764609E+03   -0.17920E-03   -0.11573E-03 33510   0.345E-01    0.803E-02
DAV:  12    -0.863347953882E+03   -0.18927E-03   -0.12193E-04 16875   0.176E-01    0.679E-02
DAV:  13    -0.863348462352E+03   -0.50847E-03   -0.75497E-04 21255   0.313E-01    0.588E-02
DAV:  14    -0.863348659407E+03   -0.19706E-03   -0.63792E-04 24735   0.138E-01    0.516E-02
DAV:  15    -0.863348641159E+03    0.18247E-04   -0.61750E-05 15465   0.104E-01
   1 F= -.86334864E+03 E0= -.86333018E+03  d E =-.369261E-01  mag=    13.1369

  FREE ENERGIE OF THE ION-ELECTRON SYSTEM (eV)
  ---------------------------------------------------
  free  energy   TOTEN  =      -863.34864116 eV

  energy  without entropy=     -863.31171507  energy(sigma->0) =     -863.33017811

 dipolmoment           0.000000      0.000000     -1.121951 electrons x Angstroem

 POSITION                                       TOTAL-FORCE (eV/Angst)
 -----------------------------------------------------------------------------------
      7.71853      4.67228     21.19210        -0.131097     -0.128774     -0.163483
      3.53476      2.38568      7.59336        -0.125378      0.485506      0.929123
      8.59348      7.72171      7.63651        -0.188761      0.514342      0.828975
     10.56021      4.74180      7.67859         0.350042     -0.405040      0.647204
      7.90088      5.18091      8.92380        -0.043040     -0.008854      0.289071
      1.27153      2.55688      9.10381        -0.226601     -0.019335      0.005345
      2.79589      0.12881      9.11824        -0.193330     -0.334511      0.009847
      3.58168      2.34392     10.14570         0.162239      0.074974      0.044081
     10.22202      4.85645     10.25433        -0.190381      0.034694      0.137292
      8.50859      7.48028     10.20963        -0.104901     -0.089218      0.129635
      5.42523      7.31132     11.47533         0.179301     -0.461765      0.160143
      8.85939      2.07071     11.47537        -0.195296      0.336804     -0.157450
      7.17844      4.71371     11.51604        -0.012064      0.165868      0.172741
      2.67926      1.76364     12.56820         0.072786      0.040509      0.169824
      7.84381      6.94821     12.79817         0.012055     -0.261202      0.212422
      9.49330      4.43232     12.80115        -0.315851      0.059815      0.308186
      5.90424      5.64120     13.89371         0.018041     -0.182050      0.428443
      7.52148      3.17626     13.89568        -0.171380      0.068554      0.423480
      0.70390      0.47044     13.94475         0.329011      0.232414      0.058726
      2.96839      5.67429     14.63502         0.090149     -0.014394      0.211473
      6.37804      0.47107     14.63641         0.011958      0.081212      0.112339
      4.64902      3.05634     14.67794         0.571842      0.359333      0.266173
      8.55441      5.61907     15.01152        -0.384409     -0.278996      0.008887
      1.83417      3.06022     15.11227        -0.604410     -0.062845     -0.162124
      3.52708      0.46646     15.11280        -0.299084     -0.469592     -0.152678
      8.06597      1.50281     16.41683         0.065089      0.688483      0.279196
      4.58909      6.80868     16.41693         0.659015     -0.199258      0.293413
      6.34226      4.16577     16.50227         0.278386      0.187859      0.145487
     10.26084      6.73334     16.74853        -0.375036     -0.223171      0.407332
      5.14985      1.51369     16.84155         0.319111      0.130589      0.440267
      3.43647      4.13222     16.84374         0.247985      0.237614      0.440699
      9.16182      4.20883     17.53332        -0.696145      0.156852      0.152051
      7.50783      6.73504     17.53664        -0.167772     -0.652526      0.168799
      2.42577      1.59702     17.58923        -0.348279     -0.273520      0.398051
      7.30115      2.96113     18.95665        -0.589355     -0.121741     -0.128688
      5.62034      5.52856     18.95899        -0.304885     -0.497094     -0.167020
      0.41691      0.28535     18.90899         0.313005      0.158898     -0.021233
      7.30127      4.08686     22.09357        -0.017427     -0.022266      0.113205
      8.14966      5.28210     20.29398         0.070094      0.133011     -0.051755
      4.65297      4.97258      9.38981         0.121484      0.053503     -0.011939
      6.50146      2.36389      9.28688         0.131747      0.084426      0.046639
     11.61959      7.60205      8.60232        -0.149290     -0.089432      0.098170
      4.38200      1.00069      8.72371         0.794580     -0.535468     -0.650433
      2.73727      3.47581      8.64031        -0.076879      0.313664     -0.856198
      1.95608      1.27146     10.55534        -0.300902     -0.224196     -0.112608
      7.79492      5.11793     13.49546         0.158206      0.101030     -0.752141
     11.52169      7.56193     15.42119         0.095239      0.037208      0.090363
      8.45544      7.38728     15.94641         0.004669      0.889328      0.229295
     10.14051      4.82213     15.94911         0.796203     -0.356515      0.169484
      3.35708      2.21196     15.99298         0.316644      0.146198     -0.086555
      7.29834      4.79399     18.08711         0.065526      0.050216     -0.716745
      9.66361      6.30933      8.79683        -0.014944     -0.057550     -0.219633
      8.42384      3.67157     10.27306         0.209223     -0.175374     -0.273659
      6.69955      6.26365     10.24883        -0.138684      0.291034     -0.240750
      4.46901      2.93722     12.15970         0.115646      0.122382     -0.487687
      6.12301      0.28255     12.28261         0.003530      0.175027     -0.515211
      2.69659      5.51458     12.28407         0.121890     -0.088993     -0.642001
      5.99898      7.62536     13.42465         0.041056      0.357200     -0.303233
      9.37735      2.47004     13.42469         0.390556     -0.090613     -0.267871
      4.76556      5.01035     15.45454        -0.407794     -0.010529      0.011414
      6.48665      2.38239     15.45543        -0.174531     -0.339495      0.016891
      5.61646      7.39110     18.10021         0.211791     -0.173151     -0.636546
      9.01181      2.21605     18.09577        -0.070153      0.242164     -0.562713
     10.56163      6.92756     18.88073        -0.207429     -0.128490     -0.344964
      5.50832      1.75477     18.95900        -0.005472     -0.070378     -0.183782
      3.81111      4.35641     18.96097        -0.097141      0.035627     -0.185067
 -----------------------------------------------------------------------------------
    total drift:                                0.009311      0.021056      0.057971
```

For CO₂ alone:

```
  FREE ENERGIE OF THE ION-ELECTRON SYSTEM (eV)
  ---------------------------------------------------
  free  energy   TOTEN  =       -25.19075556 eV

  energy  without entropy=      -25.19075556  energy(sigma->0) =      -25.19075556
```

So E = −863.3302 − (−837.6672) − (−25.1908) = −0.472 eV, against PET-MAD's −0.600. The largest force on the molecule's atoms is 0.25 eV/Å.

### Result

| Molecule | PET-MAD (eV) | DFT at that geometry, where checked (eV) | Closest contacts (Å) |
| --- | --- | --- | --- |
| NH₃ | −1.18 | −1.12 | N–V 2.20, H–O 2.50 |
| H₂O, split | −1.02 | −0.43 | H–Sn 1.77, O–V 1.88 |
| H₂O | −0.89 | −0.88 | H–O 2.13, O–V 2.18 |
| CO₂ | −0.60 | −0.47 | O–V 2.42, C–O 2.85 |
| CO | −0.11 |  | C–O 3.18, O–O 3.28 |

DFT differs from PET-MAD by +0.05, +0.58, +0.01 and +0.13 eV. The largest in size, 0.58 eV, is taken as PET-MAD's error bar for the molecules that were checked.

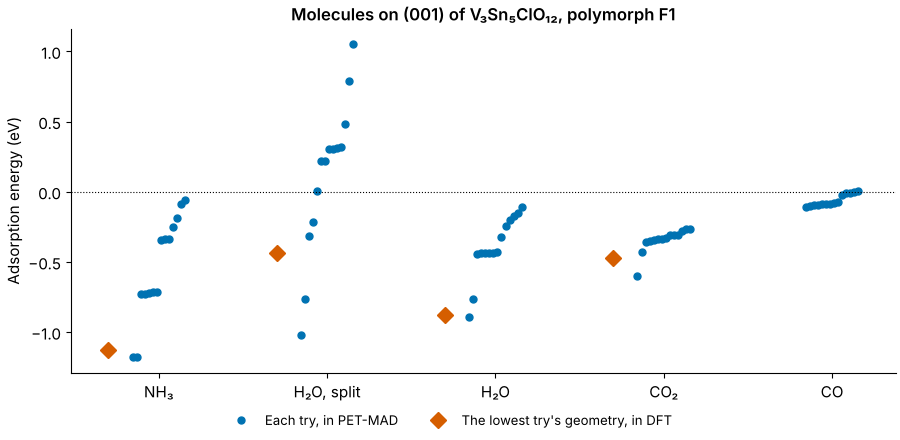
The adsorption energy at the end of each try that counts. Below zero the molecule is bound.

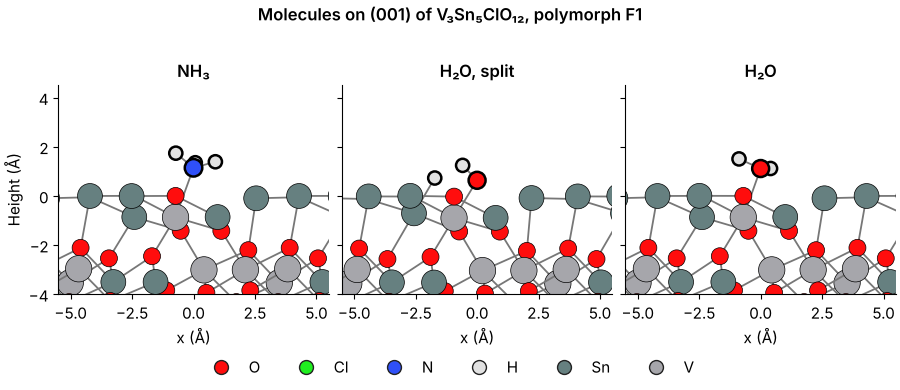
The geometries of the most strongly bound molecules in PET-MAD, seen along y, with a slice of the slab 7.2 Å deep. The molecule's atoms have heavy outlines and are drawn in front, and heights are from the face's outermost atom, which can lie outside the slice.

### Limits

These are static energies at 0 K for one molecule in each cell, with no zero-point energy or entropy. No barrier to splitting was calculated, and a search from random starts can miss the lowest site. Molecules with a spin, such as O₂, were left out, as PET-MAD has none. CO₂ was only started straight, and its lowest try stayed nearly so. Bent and bonded to the face, it might bind far more strongly.

## Native point defects in polymorph F1 of V₃Sn₅ClO₁₂

### The set-up

The host is state F1-1, which belongs to polymorph F1. Its space group is Cm, with 63 atoms in its smallest cell. Only one of the polymorph's orderings was used, and it stands for orderings with 93% of the weight at 300 K.

Each defect is put in a supercell of 126 atoms, whose edges are 9.33, 13.24 and 14.23 Å and whose angles are 69.1°, 90.0° and 90.0°. A defect lies 9.33 Å from its nearest image. The supercell's vectors are the rows (−1, 1, 0), (0, 0, −1) and (−1, −1, 0) in the small cell's. The cell is held at the perfect crystal's size and shape, as suits a dilute defect, and all the atoms move, with no symmetry imposed.

The energies are from VASP in r²SCAN+rVV10, with plane waves to 420 eV and lighter PAW datasets than the crystal's own relaxation had, as is usual for supercells. The supercell's k-mesh is 3×2×2, with a Gaussian smearing of 0.1 eV. The atoms are relaxed on it. A mesh with one more point along each axis then gives the energies that are used, and the difference measures their error. VASP's output for the small cell, with these settings, ended as follows.

```
       N       E                     dE             d eps       ncg     rms          rms(c)
...
DAV:  30    -0.825352498140E+03   -0.13230E-02   -0.16676E-03 62250   0.124E-01    0.138E-01
DAV:  31    -0.825353442801E+03   -0.94466E-03   -0.30282E-03 63360   0.165E-01    0.126E-01
DAV:  32    -0.825354242217E+03   -0.79942E-03   -0.24007E-03 63660   0.129E-01    0.101E-01
DAV:  33    -0.825355012041E+03   -0.76982E-03   -0.69719E-04 55155   0.643E-02    0.651E-02
DAV:  34    -0.825355142591E+03   -0.13055E-03   -0.66806E-05 38070   0.276E-02    0.430E-02
DAV:  35    -0.825355207717E+03   -0.65126E-04   -0.35325E-05 35265   0.250E-02    0.307E-02
DAV:  36    -0.825355250731E+03   -0.43014E-04   -0.94899E-05 45720   0.314E-02    0.285E-02
DAV:  37    -0.825355277853E+03   -0.27121E-04   -0.57571E-05 39825   0.204E-02
   1 F= -.82535528E+03 E0= -.82534330E+03  d E =-.239503E-01  mag=    15.9432

  free  energy   TOTEN  =      -825.35527785 eV
  energy  without entropy=     -825.33132753  energy(sigma->0) =     -825.34330269
```

The perfect supercell's runs took 387 min of wall time on 16 CPU cores. VASP's last iterations for it, and its energy in eV, were these.

```
       N       E                     dE             d eps       ncg     rms          rms(c)
DAV:   1    -0.165061953227E+04   -0.16506E+04   -0.55074E-01 26312   0.233E+00    0.103E+00
DAV:   2    -0.165061665461E+04    0.28777E-02   -0.11189E-01 26112   0.797E-01    0.728E-01
DAV:   3    -0.165061057581E+04    0.60788E-02   -0.74327E-03 25224   0.289E-01    0.515E-01
DAV:   4    -0.165060560962E+04    0.49662E-02   -0.17059E-02 25032   0.450E-01    0.192E-01
DAV:   5    -0.165060620605E+04   -0.59643E-03   -0.93444E-03 23424   0.193E-01    0.203E-01
DAV:   6    -0.165060610015E+04    0.10590E-03   -0.82352E-04 15672   0.563E-02
   1 F= -.16506061E+04 E0= -.16505676E+04  d E =-.769903E-01  mag=    31.4595

  free  energy   TOTEN  =     -1650.60610015 eV
  energy  without entropy=    -1650.52910986  energy(sigma->0) =    -1650.56760501
```

With the second sampling of k, which measures the error of the first, it gave this.

```
   1 F= -.16505744E+04 E0= -.16505438E+04  d E =-.611975E-01  mag=    31.7929
```

With these settings the largest force in the small cell was 1.091 eV/Å, so its atoms were relaxed again, which left 0.033 eV/Å on a 5×5×3 mesh. All the work on the small cell took 108 min of wall time on 60 CPU cores. The perfect supercell's energy is −1650.5676 eV, or −13.0997 eV per atom, against −825.3433/63 = −13.1007 from the small cell on that mesh. On the denser mesh the supercell's is −1650.5438 eV, which is the one that the defects are compared with. The ions' moments start parallel. A Hubbard term is added, with U − J = 2.7 eV on the d shell of V (fitted so that the shell has HSE06's moment), in the crystal and in every phase that holds that element.

A defect's formation energy is

E_f = E_defect − E_perfect − Σ n_i μ_i,

where n_i atoms of element i are added from a reservoir at the chemical potential μ_i. With no gap to speak of in these runs, the electrons screen any charge, so only neutral cells are needed.

### The chemical potentials

The potentials must add up to the crystal's energy, and mustn't be so high that another phase would grow instead. From the competing phases that the structure search had relaxed in its learned potential, those that bound this region were picked, with the pure elements, and calculated with the supercells' settings. Each takes the form that that potential puts lowest at 0 K, or a nearly equal one, so molecular elements are solids or lone molecules with no thermal energy. A U suits ions and not metals, so the pure metals that have one, and their alloys, may be far too high, the more so if they ran without moments. That shifts their Δμ and every value against the pure elements, but cancels under any condition that those phases don't bound. A phase whose cell had already been relaxed in DFT, for the crystal's stability, keeps that cell, and only its atoms move.

VASP's last line for each phase is this, with the cell that it's for.

```
Cl4             1 F= -.23804712E+02 E0= -.23804712E+02  d E =-.734658E-20
O6V4            1 F= -.11020108E+03 E0= -.11020108E+03  d E =-.613739E-07  mag=     7.9996
Sn2O4           1 F= -.83340218E+02 E0= -.83340218E+02  d E =-.624533E-23
Sn4Cl8          1 F= -.15772753E+03 E0= -.15772753E+03  d E =-.102259E-19
V1              1 F= -.10994339E+02 E0= -.10990023E+02  d E =-.863187E-02
O2              1 F= -.11352063E+02 E0= -.11352063E+02  d E =-.307837E-23  mag=     2.0000
Sn2             1 F= -.48676828E+02 E0= -.48676575E+02  d E =-.505333E-03
```

A phase's energy is its E0 over its atoms, and its formation energy is that less the pure elements' in the same proportions. For the crystal that is −13.1007 − (0.1429 × (−10.9900) + 0.2381 × (−24.3383) + 0.0476 × (−5.9512) + 0.5714 × (−5.6760)) = −2.209 eV per atom.

| Phase | Space group | Energy (eV/atom) | Formation energy (eV/atom) | In the learned potential | Source |
|---|---|---|---|---|---|
| Cl | Cmce | −5.9512 | 0.000 | 0.000 | DFT |
| V₂O₃ | C2/c | −11.0201 | −3.218 | −2.523 | DFT |
| SnO₂ | P4_2/mnm | −13.8900 | −1.993 | −1.961 | DFT |
| SnCl₂ | Pnma | −13.1440 | −1.064 | −1.060 | DFT |
| V | Im-3m | −10.9900 | 0.000 | 0.000 | DFT |
| O | a lone molecule | −5.6760 | 0.000 | 0.000 | DFT |
| Sn | Fd-3m | −24.3383 | 0.000 | 0.000 | DFT |
| V₃Sn₅ClO₁₂ | Cm | −13.1007 | −2.209 |  | DFT |

With these settings the crystal lies 84 meV per atom above a mixture of V₂O₃, SnO₂, SnCl₂ and Sn, so no chemical potentials make it stable. A choice has to be made, and the one made here is to raise every other phase by those 84 meV per atom. The crystal then just touches that mixture, and the potentials can move only as far as the mixture's own can. This describes a metastable crystal that is kept from splitting, and a potential can exceed its pure element's by that much.

Writing Δμ for a potential less the pure element's, the crystal requires 0.1429 Δμ(V) + 0.2381 Δμ(Sn) + 0.0476 Δμ(Cl) + 0.5714 Δμ(O) = −2.209 eV. The region's corners are these, in eV.

| Δμ(V) | Δμ(Sn) | Δμ(Cl) | Δμ(O) | Phases that it touches |
|---|---|---|---|---|
| −3.48 | 0.08 | −1.51 | −2.91 | V₂O₃, SnO₂, SnCl₂, Sn |

So the neighbouring phases leave the potentials no room, and there is only one condition, fixed by those rival phases.

### Choosing each defect's site

The small cell has 42 distinct sites, and the widest corners of the atoms' Voronoi cells give 8 distinct voids. Its vectors are (8.506, −0.001, 0.000), (3.396, 7.802, −0.001) and (3.947, 2.589, 12.373) Å.

| Site | Fractional coordinates | In the small cell | Nearest atom (Å) |
|---|---|---|---|
| V1 | 0.845 0.846 0.313 | 1 |  |
| V2 | 0.572 0.573 0.140 | 1 |  |
| V3 | 0.596 0.597 0.697 | 1 |  |
| V4 | 0.274 0.275 0.094 | 1 |  |
| V5 | 0.942 0.617 0.561 | 2 |  |
| V6 | 0.238 0.909 0.137 | 2 |  |
| V7 | 0.012 0.013 0.938 | 1 |  |
| Sn1 | 0.610 0.945 0.098 | 2 |  |
| Sn2 | 0.425 0.096 0.840 | 2 |  |
| Sn3 | 0.290 0.290 0.561 | 1 |  |
| Sn4 | 0.335 0.675 0.933 | 2 |  |
| Sn5 | 0.430 0.761 0.382 | 2 |  |
| Sn6 | 0.519 0.178 0.303 | 2 |  |
| Sn7 | 0.095 0.096 0.378 | 1 |  |
| Sn8 | 0.246 0.910 0.680 | 2 |  |
| Sn9 | 0.768 0.769 0.830 | 1 |  |
| Cl1 | 0.436 0.437 0.615 | 1 |  |
| Cl2 | 0.102 0.769 0.608 | 2 |  |
| O1 | 0.347 0.677 0.775 | 2 |  |
| O2 | 0.458 0.796 0.207 | 2 |  |
| O3 | 0.588 0.913 0.343 | 2 |  |
| O4 | 0.483 0.800 0.578 | 2 |  |
| O5 | 0.716 0.717 0.034 | 1 |  |
| O6 | 0.404 0.405 0.975 | 1 |  |
| O7 | 0.373 0.706 0.069 | 2 |  |
| O8 | 0.450 0.450 0.263 | 1 |  |
| O9 | 0.265 0.944 0.882 | 2 |  |
| O10 | 0.514 0.164 0.463 | 2 |  |
| O11 | 0.396 0.062 0.672 | 2 |  |
| O12 | 0.820 0.821 0.171 | 1 |  |
| O13 | 0.013 0.014 0.778 | 1 |  |
| O14 | 0.131 0.132 0.198 | 1 |  |
| O15 | 0.250 0.251 0.351 | 1 |  |
| O16 | 0.137 0.139 0.569 | 1 |  |
| O17 | 0.386 0.054 0.030 | 2 |  |
| O18 | 0.069 0.753 0.971 | 2 |  |
| O19 | 0.035 0.037 0.061 | 1 |  |
| O20 | 0.102 0.790 0.257 | 2 |  |
| O21 | 0.479 0.163 0.162 | 2 |  |
| O22 | 0.607 0.608 0.863 | 1 |  |
| O23 | 0.832 0.833 0.453 | 1 |  |
| O24 | 0.742 0.743 0.667 | 1 |  |
| void 1 | 0.465 0.466 0.432 | 1 | 2.32 |
| void 2 | 0.137 0.803 0.426 | 2 | 2.29 |
| void 3 | 0.386 0.388 0.799 | 1 | 2.28 |
| void 4 | 0.714 0.062 0.791 | 2 | 2.27 |
| void 5 | 0.991 0.337 0.452 | 2 | 2.17 |
| void 6 | 0.660 0.661 0.452 | 1 | 2.17 |
| void 7 | 0.841 0.521 0.938 | 2 | 2.14 |
| void 8 | 0.584 0.586 0.498 | 1 | 2.14 |

Every vacancy, interstitial and antisite was first relaxed, shaken and neutral, in the potential PET-MAD, with the far atoms held, and the lowest site of each kind went on to DFT. Cations and anions were put on one another's sites only where their electronegativities are close. The table gives the energy that it returned for each, in eV, with a star where the relaxation hadn't ended. The perfect supercell's was −936.227.

| Defect | Sites | Chosen |
|---|---|---|
| V vacancy | V1 −922.836; V2 −924.590; V3 −925.497; V4 −923.830; V5 −925.685; V6 −925.253; V7 −923.280 | V5 |
| V interstitial | void 1 −943.694; void 2 −945.123; void 3 −944.821; void 4 −944.500; void 5 −944.176; void 6 −946.396; void 7 −944.793; void 8 −946.369* | void 6 |
| V-on-Sn antisite | Sn1 −943.187; Sn2 −940.150; Sn3 −942.776; Sn4 −943.267; Sn5 −940.078; Sn6 −943.265; Sn7 −940.363; Sn8 −943.027; Sn9 −940.526 | Sn4 |
| Sn vacancy | Sn1 −931.562; Sn2 −930.831; Sn3 −931.573; Sn4 −931.577; Sn5 −930.817; Sn6 −931.037; Sn7 −931.095; Sn8 −932.128; Sn9 −931.195 | Sn8 |
| Sn interstitial | void 1 −937.621; void 2 −937.983; void 3 −938.553; void 4 −937.953; void 5 −936.716; void 6 −937.552; void 7 −937.073; void 8 −937.130 | void 3 |
| Sn-on-V antisite | V1 −929.425; V2 −929.808; V3 −929.058; V4 −929.118; V5 −928.997; V6 −929.098; V7 −929.653 | V2 |
| Cl vacancy | Cl1 −933.009; Cl2 −932.805 | Cl1 |
| Cl interstitial | void 1 −937.172; void 2 −937.125; void 3 −937.550; void 4 −937.678; void 5 −936.235; void 6 −937.168; void 7 −936.345; void 8 −937.187 | void 4 |
| Cl-on-O antisite | O1 −929.820; O2 −929.848; O3 −929.509; O4 −929.656; O5 −928.618; O6 −930.122; O7 −929.726; O8 −928.805; O9 −929.556; O10 −929.994; O11 −929.691; O12 −928.527; O13 −929.345; O14 −928.841; O15 −929.370; O16 −928.326; O17 −929.118; O18 −929.315; O19 −929.077; O20 −929.859; O21 −928.814; O22 −929.415; O23 −930.063; O24 −929.072 | O6 |
| O vacancy | O1 −927.626; O2 −926.479; O3 −926.952; O4 −926.301; O5 −926.303; O6 −927.152; O7 −926.620; O8 −926.490; O9 −926.731; O10 −927.523; O11 −926.748; O12 −927.081; O13 −927.142; O14 −926.324; O15 −926.929; O16 −927.667; O17 −925.946; O18 −926.708; O19 −925.826*; O20 −926.266; O21 −927.010; O22 −927.357; O23 −925.138*; O24 −926.501 | O16 |
| O interstitial | void 1 −943.659; void 2 −943.697; void 3 −943.653; void 4 −943.758; void 5 −943.690; void 6 −943.937*; void 7 −943.757; void 8 −943.738* | void 6 |
| O-on-Cl antisite | Cl1 −940.255; Cl2 −941.318 | Cl2 |

Together these 116 relaxations took 3 min of wall time on 60 CPU cores.

### The defects, one by one

Each energy's error bar adds these in quadrature, in this order: its change with the second sampling of k, and the energy that the optimiser still expected to gain, or that of the last three steps where a large force was left. The sum goes up to the next 0.01 eV, unless it's within 0.003 eV of the one below, and is never under 0.01 eV. In VASP's lines F is the free energy and E0 the energy without smearing, which is the one used, and the count of steps starts again whenever the program did.

#### The V vacancy, on site V5

##### Charge 0

VASP printed this energy after each step of the relaxation, in eV, and then these last iterations.

```
   1 F= -.16306672E+04 E0= -.16306307E+04  d E =-.729163E-01  mag=    27.6705
   1 F= -.16313368E+04 E0= -.16313026E+04  d E =-.163134E+04  mag=    23.7418
   2 F= -.16317479E+04 E0= -.16317139E+04  d E =-.163175E+04  mag=    23.7265
   3 F= -.16317951E+04 E0= -.16317623E+04  d E =-.163180E+04  mag=    23.7027
   4 F= -.16318746E+04 E0= -.16318413E+04  d E =-.163187E+04  mag=    23.7358
   5 F= -.16318850E+04 E0= -.16318513E+04  d E =-.163189E+04  mag=    23.7255
   6 F= -.16318959E+04 E0= -.16318624E+04  d E =-.163190E+04  mag=    23.7193
   7 F= -.16318966E+04 E0= -.16318633E+04  d E =-.163190E+04  mag=    23.7239
   8 F= -.16319013E+04 E0= -.16318678E+04  d E =-.163190E+04  mag=    23.7246
   9 F= -.16319017E+04 E0= -.16318681E+04  d E =-.163190E+04  mag=    23.7165
  10 F= -.16319035E+04 E0= -.16318699E+04  d E =-.163190E+04  mag=    23.7171
   1 F= -.16319037E+04 E0= -.16318701E+04  d E =-.671945E-01  mag=    23.7176

       N       E                     dE             d eps       ncg     rms          rms(c)
...
DAV:   4    -0.163190322196E+04    0.41133E-01   -0.11375E-01 29730   0.138E+00    0.518E-01
DAV:   5    -0.163190630531E+04   -0.30833E-02   -0.77403E-02 26820   0.672E-01    0.495E-01
DAV:   6    -0.163190588756E+04    0.41775E-03   -0.10269E-02 23700   0.212E-01    0.424E-01
DAV:   7    -0.163190448990E+04    0.13977E-02   -0.28243E-03 22920   0.185E-01    0.274E-01
DAV:   8    -0.163190383774E+04    0.65216E-03   -0.34449E-03 24060   0.217E-01    0.141E-01
DAV:   9    -0.163190366173E+04    0.17601E-03   -0.10721E-03 17400   0.103E-01
   1 F= -.16319037E+04 E0= -.16318701E+04  d E =-.671945E-01  mag=    23.7176

  free  energy   TOTEN  =     -1631.90366173 eV
  energy  without entropy=    -1631.83646724  energy(sigma->0) =    -1631.87006449
```

It started from PET-MAD's structure, slightly shaken. In 12 steps F fell by 1.24 eV, E0 ended at −1631.8701 eV, and the largest force ended at 0.052 eV/Å. The cell's moment is 23.72 μB, against 31.46 without the defect. The relaxation and the second sampling of k took 247 min of wall time on 60 CPU cores.

Its atoms are O 1 to 72, Cl 73 to 78, V 79 to 95 and Sn 96 to 125. These are the relaxed atoms nearest to the defect, and any others that moved far, with the moments that VASP found in their spheres.

| Atom | From the defect (Å) | Offset x, y, z (Å) | Moved (Å) | Moment (μB) |
|---|---|---|---|---|
| O64 | 2.18 | −1.88 −1.09 0.17 | 0.25 | 0.08 |
| O22 | 2.29 | 1.51 −1.04 −1.37 | 0.39 | 0.00 |
| O70 | 2.29 | −0.63 1.69 −1.42 | 0.27 | −0.14 |
| O23 | 2.33 | 0.80 −1.57 1.52 | 0.21 | 0.00 |
| O71 | 2.33 | −1.22 1.32 1.48 | 0.35 | −0.02 |
| Cl74 | 2.45 | 2.00 1.28 0.62 | 0.03 | 0.00 |
| V90 | 2.93 | −2.65 0.09 1.24 | 0.43 | −1.04 |
| O63 | 2.98 | −1.23 −0.78 −2.59 | 0.05 | −0.01 |
| V94 | 3.01 | −1.59 2.56 −0.01 | 0.10 | 1.85 |
| Sn98 | 3.06 | 1.82 −2.46 −0.05 | 0.12 | 0.00 |
| Sn125 | 3.08 | −1.03 −2.50 1.49 | 0.11 | 0.00 |
| V88 | 3.41 | −1.04 1.15 −3.04 | 0.05 | 1.15 |
| Sn107 | 3.50 | 0.65 −1.42 −3.13 | 0.07 | 0.02 |
| O16 | 3.66 | 0.02 −3.66 0.09 | 0.07 | 0.00 |
| O69 | 4.51 | −1.58 0.79 4.14 | 0.43 | 0.00 |

On the way, 2 of the magnetic ions' moments turned over, so this energy also has that change of spin order in it.

E_defect − E_perfect = −1631.8701 − (−1650.5676) = 18.698 eV.

With the second sampling of k the same atoms gave this.

```
   1 F= -.16323205E+04 E0= -.16323193E+04  d E =-.245111E-02  mag=    26.9898
```

There the difference is −1632.3193 − (−1650.5438) = 18.224 eV, which is the one used, as that mesh is denser. The error bar is √(0.473² + 0.003²), which is rounded to 0.48 eV.

Against the pure elements, E_f = 18.224 + (−10.990) = 7.23 ± 0.48 eV. It becomes 7.23 + (−3.48) = 3.76 eV when fixed by the rival phases.

#### The V interstitial, from void 6

##### Charge 0

VASP printed this energy after each step of the relaxation, in eV, and then these last iterations.

```
   1 F= -.16619360E+04 E0= -.16619204E+04  d E =-.310211E-01  mag=    33.8922
   1 F= -.16640440E+04 E0= -.16640334E+04  d E =-.166404E+04  mag=    35.6764
   2 F= -.16647082E+04 E0= -.16646987E+04  d E =-.166471E+04  mag=    35.6668
   3 F= -.16647457E+04 E0= -.16647353E+04  d E =-.166475E+04  mag=    35.6753
   4 F= -.16647814E+04 E0= -.16647711E+04  d E =-.166478E+04  mag=    35.6738
   5 F= -.16646423E+04 E0= -.16646329E+04  d E =-.166464E+04  mag=    35.6668
   6 F= -.16648961E+04 E0= -.16648866E+04  d E =-.166490E+04  mag=    35.6673
   7 F= -.16648761E+04 E0= -.16648663E+04  d E =-.166488E+04  mag=    35.6685
   8 F= -.16649073E+04 E0= -.16648976E+04  d E =-.166491E+04  mag=    35.6686
   9 F= -.16648999E+04 E0= -.16648904E+04  d E =-.166490E+04  mag=    35.6670
  10 F= -.16649128E+04 E0= -.16649032E+04  d E =-.166491E+04  mag=    35.6678
  11 F= -.16649119E+04 E0= -.16649023E+04  d E =-.166491E+04  mag=    35.6679
  12 F= -.16649137E+04 E0= -.16649042E+04  d E =-.166491E+04  mag=    35.6672
   1 F= -.16649137E+04 E0= -.16649042E+04  d E =-.190886E-01  mag=    35.6674

       N       E                     dE             d eps       ncg     rms          rms(c)
...
DAV:   3    -0.166493012003E+04    0.36999E-01   -0.27529E-02 29700   0.633E-01    0.930E-01
DAV:   4    -0.166491234797E+04    0.17772E-01   -0.80632E-02 29190   0.896E-01    0.337E-01
DAV:   5    -0.166491475272E+04   -0.24047E-02   -0.32601E-02 22545   0.369E-01    0.359E-01
DAV:   6    -0.166491419564E+04    0.55708E-03   -0.37136E-03 23805   0.134E-01    0.239E-01
DAV:   7    -0.166491388431E+04    0.31133E-03   -0.97238E-04 18495   0.821E-02    0.170E-01
DAV:   8    -0.166491371243E+04    0.17188E-03   -0.43724E-04 14640   0.809E-02
   1 F= -.16649137E+04 E0= -.16649042E+04  d E =-.190886E-01  mag=    35.6674

  free  energy   TOTEN  =     -1664.91371243 eV
  energy  without entropy=    -1664.89462380  energy(sigma->0) =    -1664.90416812
```

It started from PET-MAD's structure, slightly shaken. In 14 steps F fell by 2.98 eV, E0 ended at −1664.9042 eV, and the largest force ended at 0.036 eV/Å. The cell's moment is 35.67 μB, against 31.46 without the defect. The relaxation and the second sampling of k took 329 min of wall time on 60 CPU cores.

Its atoms are O 1 to 72, Cl 73 to 78, V 79 to 97 and Sn 98 to 127. These are the relaxed atoms nearest to the defect, and any others that moved far, with the moments that VASP found in their spheres.

| Atom | From the defect (Å) | Offset x, y, z (Å) | Moved (Å) | Moment (μB) |
|---|---|---|---|---|
| V97 (the defect's) | 0.00 | 0.00 0.00 0.00 |  | 2.42 |
| O40 | 2.05 | −0.63 1.31 1.45 | 0.16 | −0.02 |
| O64 | 2.06 | 0.95 −1.11 1.45 | 0.15 | −0.02 |
| O70 | 2.07 | 1.73 1.13 −0.07 | 0.28 | 0.00 |
| O39 | 2.13 | −0.52 1.46 −1.46 | 0.17 | 0.01 |
| O63 | 2.13 | 1.13 −1.07 −1.46 | 0.17 | 0.01 |
| V88 | 2.72 | 1.45 0.95 −2.11 | 0.17 | 1.90 |
| Sn126 | 2.77 | −0.55 −2.42 −1.25 | 0.39 | 0.01 |
| Sn117 | 2.77 | −2.43 0.46 −1.25 | 0.40 | 0.01 |
| V95 | 2.94 | 0.97 2.48 1.24 | 0.19 | 1.91 |
| V92 | 2.94 | 2.66 −0.11 1.25 | 0.19 | 1.91 |
| V90 | 2.97 | 0.04 0.02 2.97 | 0.23 | 1.90 |
| Cl76 | 3.09 | −2.12 −1.40 1.75 | 0.12 | 0.00 |
| O71 | 3.27 | 1.70 1.11 2.56 | 0.15 | −0.01 |

E_defect − E_perfect = −1664.9042 − (−1650.5676) = −14.337 eV.

With the second sampling of k the same atoms gave this.

```
   1 F= -.16646373E+04 E0= -.16646142E+04  d E =-.462690E-01  mag=    35.4911
```

There the difference is −1664.6142 − (−1650.5438) = −14.070 eV, which is the one used, as that mesh is denser. The error bar is √(0.266² + 0.001²), which is rounded to 0.27 eV.

Against the pure elements, E_f = −14.070 − (−10.990) = −3.08 ± 0.27 eV. It becomes −3.08 − (−3.48) = 0.40 eV when fixed by the rival phases.

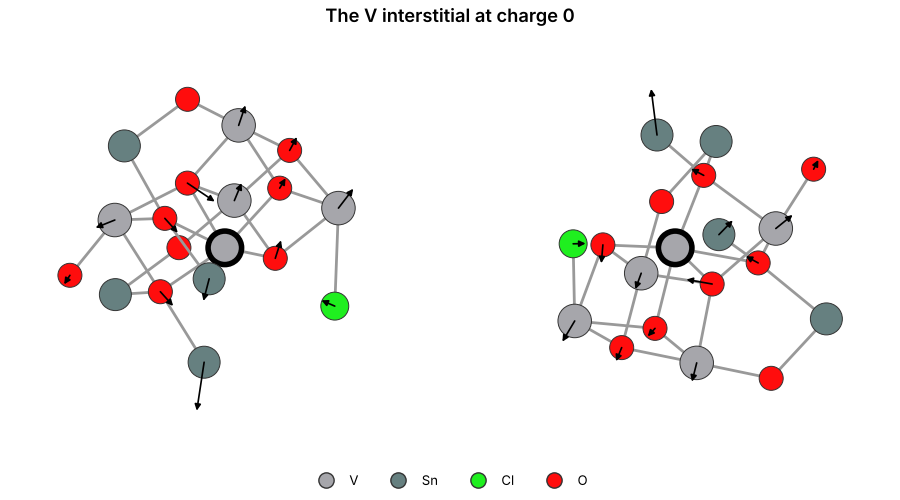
The relaxed atoms within 4.1 Å of the V interstitial at charge 0, in two views. The defect's own atom has a thick black ring. An arrow starts at an atom's new place and shows the move that brought it there, 3 times enlarged, where that is over 0.1 Å.

#### The V-on-Sn antisite, on site Sn4

##### Charge 0

VASP printed this energy after each step of the relaxation, in eV, and then these last iterations.

```
   1 F= -.16373500E+04 E0= -.16373054E+04  d E =-.892487E-01  mag=    32.2402
   1 F= -.16394692E+04 E0= -.16394260E+04  d E =-.864949E-01  mag=    32.2974
   1 F= -.16398026E+04 E0= -.16397666E+04  d E =-.721047E-01  mag=    30.3294
   1 F= -.16398571E+04 E0= -.16398234E+04  d E =-.672843E-01  mag=    30.4296
   1 F= -.16399929E+04 E0= -.16399595E+04  d E =-.667813E-01  mag=    30.4360
   1 F= -.16400046E+04 E0= -.16399716E+04  d E =-.659046E-01  mag=    30.4453
   1 F= -.16400245E+04 E0= -.16399921E+04  d E =-.648056E-01  mag=    30.4567
   1 F= -.16400266E+04 E0= -.16399946E+04  d E =-.640214E-01  mag=    30.4566
   1 F= -.16400359E+04 E0= -.16400042E+04  d E =-.635455E-01  mag=    30.4503
   1 F= -.16400368E+04 E0= -.16400052E+04  d E =-.631518E-01  mag=    30.4559
   1 F= -.16400410E+04 E0= -.16400095E+04  d E =-.630371E-01  mag=    30.4601

       N       E                     dE             d eps       ncg     rms          rms(c)
...
DAV:   4    -0.164003526668E+04    0.51261E-01   -0.21684E-01 31185   0.199E+00    0.705E-01
DAV:   5    -0.164004323122E+04   -0.79645E-02   -0.10708E-01 22695   0.710E-01    0.647E-01
DAV:   6    -0.164004207230E+04    0.11589E-02   -0.14150E-02 25620   0.223E-01    0.470E-01
DAV:   7    -0.164004134656E+04    0.72574E-03   -0.25384E-03 24660   0.129E-01    0.300E-01
DAV:   8    -0.164004095886E+04    0.38770E-03   -0.15564E-03 19635   0.141E-01    0.150E-01
DAV:   9    -0.164004099289E+04   -0.34032E-04   -0.79394E-04 16215   0.708E-02
   1 F= -.16400410E+04 E0= -.16400095E+04  d E =-.630371E-01  mag=    30.4601

  free  energy   TOTEN  =     -1640.04099289 eV
  energy  without entropy=    -1639.97795582  energy(sigma->0) =    -1640.00947435
```

It started from PET-MAD's structure, slightly shaken. In 11 steps F fell by 2.69 eV, E0 ended at −1640.0095 eV, and the largest force ended at 0.061 eV/Å. The cell's moment is 30.46 μB, against 31.46 without the defect. The relaxation took 390 min of wall time on 60 CPU cores.

Its atoms are O 1 to 72, Cl 73 to 78, V 79 to 97 and Sn 98 to 126. These are the relaxed atoms nearest to the defect, and any others that moved far, with the moments that VASP found in their spheres.

| Atom | From the defect (Å) | Offset x, y, z (Å) | Moved (Å) | Moment (μB) |
|---|---|---|---|---|
| V97 (the defect's) | 0.00 | 0.00 0.00 0.00 | 0.05 | 1.16 |
| O43 | 1.81 | 0.86 0.43 1.53 | 0.19 | −0.09 |
| O54 | 1.92 | −1.78 0.56 0.47 | 0.13 | −0.01 |
| O45 | 1.93 | 0.14 1.81 −0.67 | 0.11 | −0.01 |
| O37 | 1.98 | −0.56 −0.44 −1.84 | 0.10 | −0.03 |
| O69 | 2.09 | 1.75 −0.76 −0.85 | 0.07 | −0.01 |
| O42 | 2.10 | −0.23 −2.02 0.54 | 0.11 | 0.04 |
| V85 | 3.02 | −1.66 2.53 −0.01 | 0.09 | 1.90 |
| Sn124 | 3.17 | 1.69 −2.68 −0.01 | 0.05 | 0.02 |
| V90 | 3.31 | 0.94 −1.31 −2.89 | 0.07 | 1.90 |
| O72 | 3.31 | −1.28 −1.04 2.87 | 0.13 | 0.02 |
| Sn120 | 3.41 | −0.93 1.13 −3.08 | 0.06 | 0.02 |
| V93 | 3.44 | 0.73 2.29 2.45 | 0.08 | 1.90 |
| Sn107 | 3.51 | −2.87 −0.13 2.01 | 0.03 | 0.00 |

On the way, 1 of the magnetic ions' moments turned over, so this energy also has that change of spin order in it.

E_defect − E_perfect = −1640.0095 − (−1650.5676) = 10.558 eV.

The error bar lacks the part for the sampling of k, which wasn't measured. The error bar is √(0.000² + 0.005²), which is rounded to 0.01 eV.

Against the pure elements, E_f = 10.558 − (−10.990) + (−24.338) = −2.79 ± 0.01 eV. It becomes −2.79 − (−3.48) + (0.08) = 0.77 eV when fixed by the rival phases.

#### The Sn vacancy, on site Sn8

##### Charge 0

VASP printed this energy after each step of the relaxation, in eV, and then these last iterations.

```
   1 F= -.16194246E+04 E0= -.16193836E+04  d E =-.819089E-01  mag=    28.2581
   1 F= -.16202505E+04 E0= -.16202129E+04  d E =-.752581E-01  mag=    28.3987
   1 F= -.16211789E+04 E0= -.16211480E+04  d E =-.618066E-01  mag=    28.6519
   1 F= -.16212316E+04 E0= -.16211926E+04  d E =-.780652E-01  mag=    28.2665
   1 F= -.16214161E+04 E0= -.16213779E+04  d E =-.763770E-01  mag=    28.2096
   1 F= -.16214396E+04 E0= -.16214006E+04  d E =-.781137E-01  mag=    28.3214
   1 F= -.16215052E+04 E0= -.16214678E+04  d E =-.748944E-01  mag=    28.4480
   1 F= -.16215315E+04 E0= -.16215004E+04  d E =-.622801E-01  mag=    28.6544
   1 F= -.16215745E+04 E0= -.16215452E+04  d E =-.584667E-01  mag=    28.6759
   1 F= -.16216429E+04 E0= -.16216061E+04  d E =-.736500E-01  mag=    27.8037
   1 F= -.16217007E+04 E0= -.16216651E+04  d E =-.710367E-01  mag=    28.5852

       N       E                     dE             d eps       ncg     rms          rms(c)
...
DAV:  11    -0.162169770964E+04   -0.27622E-03   -0.58462E-04 14820   0.569E-02    0.133E-01
DAV:  12    -0.162169840748E+04   -0.69784E-03   -0.10520E-03 18075   0.734E-02    0.115E-01
DAV:  13    -0.162169895771E+04   -0.55023E-03   -0.63785E-04 14985   0.468E-02    0.110E-01
DAV:  14    -0.162169939645E+04   -0.43874E-03   -0.40691E-04 14070   0.316E-02    0.105E-01
DAV:  15    -0.162170049541E+04   -0.10990E-02   -0.15471E-03 18675   0.486E-02    0.107E-01
DAV:  16    -0.162170065004E+04   -0.15464E-03   -0.29393E-04 13530   0.255E-02
   1 F= -.16217007E+04 E0= -.16216651E+04  d E =-.710367E-01  mag=    28.5852

  free  energy   TOTEN  =     -1621.70065004 eV
  energy  without entropy=    -1621.62961338  energy(sigma->0) =    -1621.66513171
```

It started from PET-MAD's structure, slightly shaken. In 11 steps F fell by 2.28 eV, E0 ended at −1621.6651 eV, and the largest force ended at 0.437 eV/Å. The relaxation hadn't ended, with about 0.09 eV still to gain, so the energy is an upper bound. The cell's moment is 28.52 μB, against 31.46 without the defect. The relaxation and the second sampling of k took 387 min of wall time on 60 CPU cores.

Its atoms are O 1 to 72, Cl 73 to 78, V 79 to 96 and Sn 97 to 125. These are the relaxed atoms nearest to the defect, and any others that moved far, with the moments that VASP found in their spheres.

| Atom | From the defect (Å) | Offset x, y, z (Å) | Moved (Å) | Moment (μB) |
|---|---|---|---|---|
| O37 | 2.19 | 0.58 −1.79 1.12 | 0.31 | −0.12 |
| O13 | 2.28 | −1.45 1.12 1.35 | 0.24 | −0.07 |
| O16 | 2.28 | −0.70 1.63 −1.43 | 0.19 | 0.01 |
| O40 | 2.31 | 1.28 −1.20 −1.50 | 0.26 | −0.10 |
| O11 | 2.31 | 1.96 1.22 −0.15 | 0.21 | −0.03 |
| Cl77 | 2.55 | −2.04 −1.28 −0.84 | 0.06 | −0.01 |
| O45 | 2.77 | 1.06 0.75 2.45 | 0.03 | −0.02 |
| V90 | 2.97 | 1.69 −2.45 −0.02 | 0.27 | 1.10 |
| V95 | 2.99 | 2.61 −0.09 −1.45 | 0.21 | 1.09 |
| Sn125 | 3.13 | −1.72 2.61 0.04 | 0.05 | 0.01 |
| Sn99 | 3.20 | 1.14 2.62 −1.44 | 0.07 | 0.02 |
| V85 | 3.34 | −0.74 1.36 2.96 | 0.24 | 1.07 |
| Sn115 | 3.45 | 0.98 −1.19 3.08 | 0.05 | 0.02 |
| Sn104 | 3.55 | −1.67 0.67 −3.06 | 0.75 | 0.05 |
| O69 | 4.26 | 2.89 −1.81 2.56 | 0.34 | 0.00 |

E_defect − E_perfect = −1621.6651 − (−1650.5676) = 28.902 eV.

With the second sampling of k the same atoms gave this.

```
   1 F= -.16219072E+04 E0= -.16218807E+04  d E =-.531247E-01  mag=    28.7978
```

There the difference is −1621.8807 − (−1650.5438) = 28.663 eV, which is the one used, as that mesh is denser. The error bar is √(0.239² + 0.169²), which is rounded to 0.30 eV.

Against the pure elements, E_f = 28.663 + (−24.338) = 4.32 ± 0.30 eV. It becomes 4.32 + (0.08) = 4.41 eV when fixed by the rival phases.

#### The Sn interstitial, from void 3

##### Charge 0

VASP printed this energy after each step of the relaxation, in eV, and then these last iterations.

```
   1 F= -.16719374E+04 E0= -.16719150E+04  d E =-.447731E-01  mag=    33.5313
   1 F= -.16724773E+04 E0= -.16724676E+04  d E =-.195139E-01  mag=    22.0793
   1 F= -.16716402E+04 E0= -.16716090E+04  d E =-.623728E-01  mag=    23.1157
   1 F= -.16733127E+04 E0= -.16733074E+04  d E =-.106347E-01  mag=    24.0431
   1 F= -.16732167E+04 E0= -.16732154E+04  d E =-.257357E-02  mag=    24.0090
   1 F= -.16734227E+04 E0= -.16734219E+04  d E =-.163983E-02  mag=    24.0044
   1 F= -.16733977E+04 E0= -.16733976E+04  d E =-.323860E-03  mag=    24.0012
   1 F= -.16735012E+04 E0= -.16735002E+04  d E =-.182650E-02  mag=    24.0063
   1 F= -.16734987E+04 E0= -.16734980E+04  d E =-.143168E-02  mag=    24.0050

       N       E                     dE             d eps       ncg     rms          rms(c)
...
DAV:   7    -0.167351102347E+04    0.11454E-01   -0.89176E-02 28395   0.809E-01    0.907E-01
DAV:   8    -0.167349884776E+04    0.12176E-01   -0.52343E-02 31815   0.908E-01    0.391E-01
DAV:   9    -0.167349889970E+04   -0.51936E-04   -0.18497E-02 29220   0.381E-01    0.275E-01
DAV:  10    -0.167349900829E+04   -0.10859E-03   -0.10720E-02 26505   0.227E-01    0.191E-01
DAV:  11    -0.167349870353E+04    0.30476E-03   -0.18429E-03 23160   0.159E-01    0.117E-01
DAV:  12    -0.167349869112E+04    0.12416E-04   -0.12580E-03 20640   0.816E-02
   1 F= -.16734987E+04 E0= -.16734980E+04  d E =-.143168E-02  mag=    24.0050

  free  energy   TOTEN  =     -1673.49869112 eV
  energy  without entropy=    -1673.49725944  energy(sigma->0) =    -1673.49797528
```

It started from PET-MAD's structure, slightly shaken. In 9 steps F fell by 1.56 eV, E0 ended at −1673.4980 eV, and the largest force ended at 0.860 eV/Å. The cell's moment is 24.00 μB, against 31.46 without the defect. The relaxation took 390 min of wall time on 60 CPU cores.

Its atoms are O 1 to 72, Cl 73 to 78, V 79 to 96 and Sn 97 to 127. These are the relaxed atoms nearest to the defect, and any others that moved far, with the moments that VASP found in their spheres.

| Atom | From the defect (Å) | Offset x, y, z (Å) | Moved (Å) | Moment (μB) |
|---|---|---|---|---|
| Sn127 (the defect's) | 0.00 | 0.00 0.00 0.00 |  | 0.00 |
| O42 | 2.13 | 0.78 0.54 1.91 | 0.15 | 0.00 |
| O61 | 2.16 | 2.10 −0.32 −0.37 | 0.14 | 0.00 |
| O37 | 2.17 | 0.51 2.08 −0.37 | 0.14 | 0.00 |
| Cl76 | 2.52 | −0.16 −0.08 −2.51 | 0.19 | 0.00 |
| Sn113 | 2.68 | −0.47 −2.58 0.55 | 0.40 | 0.00 |
| Sn117 | 2.77 | −2.63 0.66 0.56 | 0.46 | 0.00 |
| V90 | 2.91 | 1.88 1.26 −1.83 | 0.46 | −2.61 |
| Sn124 | 3.28 | 2.85 −0.02 1.62 | 0.16 | 0.01 |
| Sn115 | 3.30 | 1.10 2.66 1.62 | 0.16 | 0.01 |
| O53 | 3.42 | −0.31 −2.09 2.69 | 0.07 | −0.01 |
| O65 | 3.43 | −2.05 0.59 2.68 | 0.07 | −0.01 |
| V91 | 3.57 | −0.29 −0.17 3.55 | 0.04 | 1.89 |
| O47 | 3.64 | −1.60 −2.85 −1.60 | 0.04 | −0.01 |
| O69 | 3.65 | 2.92 1.94 1.01 | 0.33 | 0.00 |

On the way, 2 of the magnetic ions' moments turned over, so this energy also has that change of spin order in it.

E_defect − E_perfect = −1673.4980 − (−1650.5676) = −22.930 eV.

The error bar lacks the part for the sampling of k, which wasn't measured. The error bar is √(0.000² + 0.076²), which is rounded to 0.08 eV.

Against the pure elements, E_f = −22.930 − (−24.338) = 1.41 ± 0.08 eV. It becomes 1.41 − (0.08) = 1.32 eV when fixed by the rival phases.

#### The Sn-on-V antisite, on site V2

##### Charge 0

VASP printed this energy after each step of the relaxation, in eV, and then these last iterations.

```
   1 F= -.16570540E+04 E0= -.16569948E+04  d E =-.118511E+00  mag=    27.9431
   1 F= -.16601982E+04 E0= -.16601799E+04  d E =-.166020E+04  mag=    27.9127
   2 F= -.16605349E+04 E0= -.16605171E+04  d E =-.166053E+04  mag=    27.9079
   3 F= -.16605082E+04 E0= -.16604909E+04  d E =-.166051E+04  mag=    27.9029
   4 F= -.16606736E+04 E0= -.16606560E+04  d E =-.166067E+04  mag=    27.9043
   5 F= -.16606592E+04 E0= -.16606417E+04  d E =-.166066E+04  mag=    27.9041
   6 F= -.16606922E+04 E0= -.16606748E+04  d E =-.166069E+04  mag=    27.9049
   7 F= -.16606811E+04 E0= -.16606636E+04  d E =-.166068E+04  mag=    27.9045
   8 F= -.16607035E+04 E0= -.16606861E+04  d E =-.166070E+04  mag=    27.9053
   9 F= -.16607032E+04 E0= -.16606858E+04  d E =-.166070E+04  mag=    27.9053
  10 F= -.16607061E+04 E0= -.16606886E+04  d E =-.166071E+04  mag=    27.9058
   1 F= -.16607064E+04 E0= -.16606890E+04  d E =-.347947E-01  mag=    27.9048

       N       E                     dE             d eps       ncg     rms          rms(c)
...
DAV:   2    -0.166075846581E+04    0.11402E-01   -0.30053E-01 22005   0.126E+00    0.147E+00
DAV:   3    -0.166072023368E+04    0.38232E-01   -0.31668E-02 27540   0.655E-01    0.911E-01
DAV:   4    -0.166070524088E+04    0.14993E-01   -0.80800E-02 28185   0.816E-01    0.362E-01
DAV:   5    -0.166070651359E+04   -0.12727E-02   -0.26415E-02 23430   0.408E-01    0.317E-01
DAV:   6    -0.166070651860E+04   -0.50131E-05   -0.92327E-03 23865   0.209E-01    0.161E-01
DAV:   7    -0.166070643904E+04    0.79559E-04   -0.17183E-03 20370   0.109E-01
   1 F= -.16607064E+04 E0= -.16606890E+04  d E =-.347947E-01  mag=    27.9048

  free  energy   TOTEN  =     -1660.70643904 eV
  energy  without entropy=    -1660.67164433  energy(sigma->0) =    -1660.68904169
```

It started from PET-MAD's structure, slightly shaken. In 12 steps F fell by 3.65 eV, E0 ended at −1660.6890 eV, and the largest force ended at 0.051 eV/Å. The cell's moment is 27.91 μB, against 31.46 without the defect. The relaxation and the second sampling of k took 214 min of wall time on 60 CPU cores.

Its atoms are O 1 to 72, Cl 73 to 78, V 79 to 95 and Sn 96 to 126. These are the relaxed atoms nearest to the defect, and any others that moved far, with the moments that VASP found in their spheres.

| Atom | From the defect (Å) | Offset x, y, z (Å) | Moved (Å) | Moment (μB) |
|---|---|---|---|---|
| Sn111 (the defect's) | 0.00 | 0.00 0.00 0.00 | 0.01 | 0.02 |
| O43 | 2.02 | −1.62 0.85 −0.84 | 0.07 | −0.01 |
| O67 | 2.02 | 0.13 −1.83 −0.84 | 0.07 | −0.02 |
| O44 | 2.02 | −1.02 −0.67 1.61 | 0.06 | 0.00 |
| O41 | 2.10 | 1.34 0.88 −1.36 | 0.05 | 0.01 |
| O62 | 2.10 | 1.79 −0.68 0.87 | 0.03 | 0.00 |
| O38 | 2.10 | 0.09 1.91 0.87 | 0.03 | 0.00 |
| V92 | 3.14 | −1.71 2.63 0.01 | 0.07 | 1.88 |
| V95 | 3.14 | 1.72 −2.62 0.01 | 0.07 | 1.88 |
| Sn112 | 3.20 | 1.44 2.81 −0.51 | 0.05 | 0.01 |
| Sn121 | 3.20 | 3.15 0.19 −0.51 | 0.05 | 0.01 |
| O69 | 3.24 | −0.59 −0.39 −3.16 | 0.29 | 0.00 |
| Sn123 | 3.59 | −2.94 −0.02 2.05 | 0.04 | 0.02 |
| Sn118 | 3.59 | −1.19 −2.69 2.05 | 0.04 | 0.02 |

On the way, 1 of the magnetic ions' moments turned over, so this energy also has that change of spin order in it.

E_defect − E_perfect = −1660.6890 − (−1650.5676) = −10.121 eV.

With the second sampling of k the same atoms gave this.

```
   1 F= -.16604485E+04 E0= -.16604185E+04  d E =-.600055E-01  mag=    29.9446
```

There the difference is −1660.4185 − (−1650.5438) = −9.875 eV, which is the one used, as that mesh is denser. The error bar is √(0.247² + 0.001²), which is rounded to 0.25 eV.

Against the pure elements, E_f = −9.875 + (−10.990) − (−24.338) = 3.47 ± 0.25 eV. It becomes 3.47 + (−3.48) − (0.08) = −0.09 eV when fixed by the rival phases.

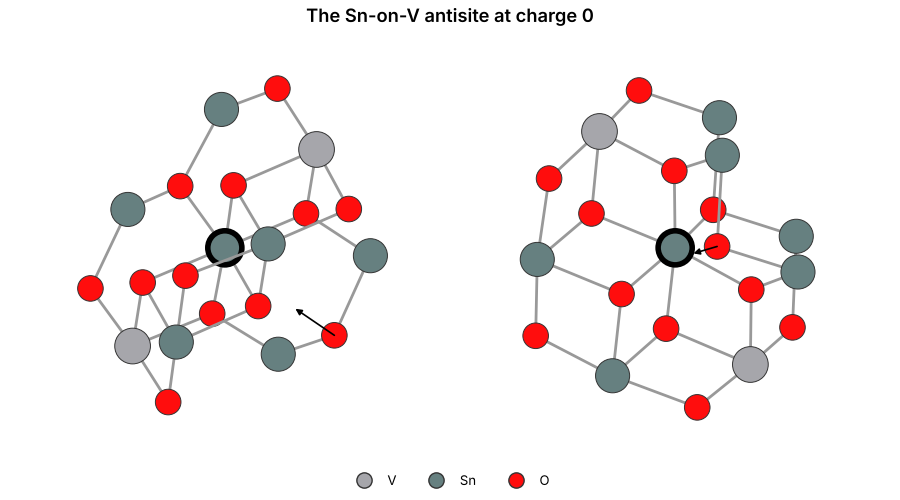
The relaxed atoms within 3.8 Å of the Sn-on-V antisite at charge 0, in two views. The defect's own atom has a thick black ring. An arrow starts at an atom's new place and shows the move that brought it there, 4 times enlarged, where that is over 0.1 Å.

#### The Cl interstitial, from void 4

##### Charge 0

VASP printed this energy after each step of the relaxation, in eV, and then these last iterations.

```
   1 F= -.16529150E+04 E0= -.16528892E+04  d E =-.516581E-01  mag=    31.2987
   1 F= -.16548760E+04 E0= -.16548525E+04  d E =-.165488E+04  mag=    27.3207
   2 F= -.16552912E+04 E0= -.16552701E+04  d E =-.165529E+04  mag=    27.3229
   3 F= -.16552107E+04 E0= -.16551910E+04  d E =-.165521E+04  mag=    27.3471
   4 F= -.16555510E+04 E0= -.16555311E+04  d E =-.165555E+04  mag=    27.3624
   5 F= -.16555871E+04 E0= -.16555683E+04  d E =-.165559E+04  mag=    27.4022
   6 F= -.16557459E+04 E0= -.16557280E+04  d E =-.165575E+04  mag=    27.4545
   7 F= -.16558296E+04 E0= -.16558125E+04  d E =-.165583E+04  mag=    27.4948
   8 F= -.16558848E+04 E0= -.16558689E+04  d E =-.165588E+04  mag=    27.5419
   9 F= -.16558971E+04 E0= -.16558811E+04  d E =-.165590E+04  mag=    27.5480
  10 F= -.16559241E+04 E0= -.16559081E+04  d E =-.165592E+04  mag=    27.5538
  11 F= -.16559310E+04 E0= -.16559155E+04  d E =-.165593E+04  mag=    27.5699
  12 F= -.16559369E+04 E0= -.16559218E+04  d E =-.165594E+04  mag=    27.5861
  13 F= -.16559376E+04 E0= -.16559225E+04  d E =-.165594E+04  mag=    27.5917
  14 F= -.16559415E+04 E0= -.16559265E+04  d E =-.165594E+04  mag=    27.5908
  15 F= -.16559416E+04 E0= -.16559269E+04  d E =-.165594E+04  mag=    27.5981
  16 F= -.16559428E+04 E0= -.16559282E+04  d E =-.165594E+04  mag=    27.5990
  17 F= -.16559422E+04 E0= -.16559276E+04  d E =-.165594E+04  mag=    27.6011
  18 F= -.16559436E+04 E0= -.16559291E+04  d E =-.165594E+04  mag=    27.6034
   1 F= -.16559433E+04 E0= -.16559289E+04  d E =-.288590E-01  mag=    27.6081

       N       E                     dE             d eps       ncg     rms          rms(c)
...
DAV:   5    -0.165594560895E+04   -0.27542E-02   -0.67436E-02 23970   0.589E-01    0.566E-01
DAV:   6    -0.165594387303E+04    0.17359E-02   -0.20550E-02 27570   0.331E-01    0.292E-01
DAV:   7    -0.165594385608E+04    0.16955E-04   -0.38785E-03 25425   0.157E-01    0.290E-01
DAV:   8    -0.165594366457E+04    0.19151E-03   -0.27960E-03 20070   0.138E-01    0.192E-01
DAV:   9    -0.165594336177E+04    0.30279E-03   -0.60354E-04 15480   0.107E-01    0.106E-01
DAV:  10    -0.165594332554E+04    0.36238E-04   -0.15807E-03 19395   0.732E-02
   1 F= -.16559433E+04 E0= -.16559289E+04  d E =-.288590E-01  mag=    27.6081

  free  energy   TOTEN  =     -1655.94332554 eV
  energy  without entropy=    -1655.91446657  energy(sigma->0) =    -1655.92889605
```

It started from PET-MAD's structure, slightly shaken. In 20 steps F fell by 3.03 eV, E0 ended at −1655.9289 eV, and the largest force ended at 0.039 eV/Å. The cell's moment is 27.61 μB, against 31.46 without the defect. The relaxation and the second sampling of k took 315 min of wall time on 60 CPU cores.

Its atoms are O 1 to 72, Cl 73 to 79, V 80 to 97 and Sn 98 to 127. These are the relaxed atoms nearest to the defect, and any others that moved far, with the moments that VASP found in their spheres.

| Atom | From the defect (Å) | Offset x, y, z (Å) | Moved (Å) | Moment (μB) |
|---|---|---|---|---|
| Cl79 (the defect's) | 0.00 | 0.00 0.00 0.00 |  | −0.02 |
| Sn108 | 2.41 | 0.38 −2.34 0.40 | 0.57 | −0.05 |
| Sn114 | 2.43 | −2.01 1.18 0.68 | 0.78 | −0.05 |
| O66 | 2.85 | 1.81 0.93 2.00 | 0.12 | −0.01 |
| O61 | 2.89 | 1.30 2.53 −0.50 | 0.06 | 0.00 |
| Cl78 | 2.98 | 0.73 0.24 −2.88 | 0.37 | −0.01 |
| O13 | 3.03 | 2.99 −0.03 −0.45 | 0.03 | −0.01 |
| O53 | 3.04 | −1.23 0.90 2.63 | 0.05 | −0.02 |
| O47 | 3.06 | −2.50 0.15 −1.75 | 0.07 | −0.01 |
| O35 | 3.09 | −0.60 −2.47 −1.76 | 0.08 | −0.01 |
| O5 | 3.15 | 0.52 −1.70 2.60 | 0.09 | −0.02 |
| O9 | 3.37 | −3.26 −0.37 0.77 | 0.11 | −0.01 |
| O33 | 3.45 | −1.52 −3.03 0.64 | 0.07 | 0.00 |
| Sn127 | 3.46 | 2.58 1.55 −1.71 | 0.06 | 0.02 |
| Sn118 | 4.55 | −2.51 3.77 −0.48 | 1.12 | −0.08 |

On the way, 1 of the magnetic ions' moments turned over, so this energy also has that change of spin order in it.

E_defect − E_perfect = −1655.9289 − (−1650.5676) = −5.361 eV.

With the second sampling of k the same atoms gave this.

```
   1 F= -.16557263E+04 E0= -.16556967E+04  d E =-.593380E-01  mag=    27.8522
```

There the difference is −1655.6967 − (−1650.5438) = −5.153 eV, which is the one used, as that mesh is denser. The error bar is √(0.208² + 0.001²), which is rounded to 0.21 eV.

Against the pure elements, E_f = −5.153 − (−5.951) = 0.80 ± 0.21 eV. It becomes 0.80 − (−1.51) = 2.31 eV when fixed by the rival phases.

#### The Cl-on-O antisite, on site O6

##### Charge 0

VASP printed this energy after each step of the relaxation, in eV, and then these last iterations.

```
   1 F= -.16465054E+04 E0= -.16464883E+04  d E =-.341555E-01  mag=    31.8181
   1 F= -.16475339E+04 E0= -.16475163E+04  d E =-.164753E+04  mag=    31.8399
   2 F= -.16478423E+04 E0= -.16478245E+04  d E =-.164784E+04  mag=    31.8569
   3 F= -.16478345E+04 E0= -.16478166E+04  d E =-.164783E+04  mag=    31.8621
   4 F= -.16479473E+04 E0= -.16479295E+04  d E =-.164795E+04  mag=    31.8559
   5 F= -.16479474E+04 E0= -.16479296E+04  d E =-.164795E+04  mag=    31.8561
   6 F= -.16479830E+04 E0= -.16479651E+04  d E =-.164798E+04  mag=    31.8562
   7 F= -.16479788E+04 E0= -.16479610E+04  d E =-.164798E+04  mag=    31.8555
   8 F= -.16479994E+04 E0= -.16479816E+04  d E =-.164800E+04  mag=    31.8570
   9 F= -.16479977E+04 E0= -.16479799E+04  d E =-.164800E+04  mag=    31.8559
  10 F= -.16480017E+04 E0= -.16479839E+04  d E =-.164800E+04  mag=    31.8558
  11 F= -.16480018E+04 E0= -.16479840E+04  d E =-.164800E+04  mag=    31.8555
  12 F= -.16480027E+04 E0= -.16479849E+04  d E =-.164800E+04  mag=    31.8543
  13 F= -.16480016E+04 E0= -.16479837E+04  d E =-.164800E+04  mag=    31.8559
  14 F= -.16480027E+04 E0= -.16479849E+04  d E =-.164800E+04  mag=    31.8558
  15 F= -.16480021E+04 E0= -.16479843E+04  d E =-.164800E+04  mag=    31.8546
   1 F= -.16480032E+04 E0= -.16479854E+04  d E =-.356504E-01  mag=    31.8613

       N       E                     dE             d eps       ncg     rms          rms(c)
...
DAV:   2    -0.164806077149E+04    0.12388E-01   -0.32561E-01 24150   0.140E+00    0.139E+00
DAV:   3    -0.164802529031E+04    0.35481E-01   -0.26289E-02 28500   0.747E-01    0.984E-01
DAV:   4    -0.164800195018E+04    0.23340E-01   -0.11770E-01 31035   0.129E+00    0.435E-01
DAV:   5    -0.164800439216E+04   -0.24420E-02   -0.49013E-02 24795   0.554E-01    0.410E-01
DAV:   6    -0.164800332041E+04    0.10717E-02   -0.95505E-03 27015   0.289E-01    0.219E-01
DAV:   7    -0.164800321937E+04    0.10104E-03   -0.24346E-03 24420   0.122E-01
   1 F= -.16480032E+04 E0= -.16479854E+04  d E =-.356504E-01  mag=    31.8613

  free  energy   TOTEN  =     -1648.00321937 eV
  energy  without entropy=    -1647.96756896  energy(sigma->0) =    -1647.98539416
```

It started from PET-MAD's structure, slightly shaken. In 17 steps F fell by 1.50 eV, E0 ended at −1647.9854 eV, and the largest force ended at 0.043 eV/Å. The cell's moment is 31.86 μB, against 31.46 without the defect. The relaxation and the second sampling of k took 292 min of wall time on 60 CPU cores.

Its atoms are O 1 to 71, Cl 72 to 78, V 79 to 96 and Sn 97 to 126. These are the relaxed atoms nearest to the defect, and any others that moved far, with the moments that VASP found in their spheres.

| Atom | From the defect (Å) | Offset x, y, z (Å) | Moved (Å) | Moment (μB) |
|---|---|---|---|---|
| Cl75 (the defect's) | 0.00 | 0.00 0.00 0.00 | 0.46 | −0.01 |
| V91 | 2.37 | −0.93 −0.61 2.09 | 0.29 | 1.87 |
| Sn115 | 2.48 | 0.59 2.40 −0.21 | 0.29 | 0.02 |
| Sn124 | 2.48 | 2.44 −0.42 −0.21 | 0.29 | 0.02 |
| O64 | 2.83 | −2.59 0.17 1.11 | 0.09 | −0.02 |
| O52 | 2.83 | −0.88 −2.45 1.11 | 0.09 | −0.02 |
| O37 | 2.85 | 0.07 1.91 −2.12 | 0.25 | 0.00 |
| O60 | 2.85 | 1.78 −0.70 −2.12 | 0.25 | 0.00 |
| O68 | 2.95 | 2.39 1.57 −0.73 | 0.33 | 0.00 |
| O59 | 3.10 | 0.85 −1.24 2.71 | 0.02 | 0.00 |
| O71 | 3.10 | −0.80 1.28 2.71 | 0.02 | 0.00 |
| Sn117 | 3.17 | −2.89 −0.04 −1.31 | 0.10 | 0.00 |
| Sn113 | 3.17 | −1.19 −2.63 −1.31 | 0.10 | 0.00 |
| O53 | 3.21 | −1.35 2.90 0.29 | 0.09 | 0.00 |

E_defect − E_perfect = −1647.9854 − (−1650.5676) = 2.582 eV.

With the second sampling of k the same atoms gave this.

```
   1 F= -.16477022E+04 E0= -.16476720E+04  d E =-.603419E-01  mag=    31.8981
```

There the difference is −1647.6720 − (−1650.5438) = 2.872 eV, which is the one used, as that mesh is denser. The error bar is √(0.290² + 0.004²), which is rounded to 0.29 eV.

Against the pure elements, E_f = 2.872 − (−5.951) + (−5.676) = 3.15 ± 0.29 eV. It becomes 3.15 − (−1.51) + (−2.91) = 1.75 eV when fixed by the rival phases.

#### The O vacancy, on site O16

##### Charge 0

VASP printed this energy after each step of the relaxation, in eV, and then these last iterations.

```
   1 F= -.16358393E+04 E0= -.16357909E+04  d E =-.968791E-01  mag=    29.2508
   1 F= -.16380228E+04 E0= -.16379879E+04  d E =-.163802E+04  mag=    21.3425
   2 F= -.16392618E+04 E0= -.16392201E+04  d E =-.163926E+04  mag=    21.4211
   3 F= -.16384425E+04 E0= -.16384025E+04  d E =-.163844E+04  mag=    21.0485
   1 F= -.16398194E+04 E0= -.16397838E+04  d E =-.711656E-01  mag=    24.6418
   1 F= -.16399192E+04 E0= -.16398885E+04  d E =-.614260E-01  mag=    24.7268
   1 F= -.16403111E+04 E0= -.16402919E+04  d E =-.383835E-01  mag=    24.9627
   1 F= -.16403700E+04 E0= -.16403518E+04  d E =-.363920E-01  mag=    24.8542

       N       E                     dE             d eps       ncg     rms          rms(c)
...
DAV:   9    -0.164037595113E+04    0.60928E-02   -0.23596E-01 29175   0.135E+00    0.149E+00
DAV:  10    -0.164037107683E+04    0.48743E-02   -0.99812E-02 28230   0.927E-01    0.751E-01
DAV:  11    -0.164036999841E+04    0.10784E-02   -0.28861E-02 26730   0.481E-01    0.489E-01
DAV:  12    -0.164036938263E+04    0.61577E-03   -0.10356E-02 27180   0.245E-01    0.323E-01
DAV:  13    -0.164036982909E+04   -0.44645E-03   -0.49280E-03 25140   0.181E-01    0.192E-01
DAV:  14    -0.164036999159E+04   -0.16251E-03   -0.23588E-03 23835   0.156E-01
   1 F= -.16403700E+04 E0= -.16403518E+04  d E =-.363920E-01  mag=    24.8542

  free  energy   TOTEN  =     -1640.36999159 eV
  energy  without entropy=    -1640.33359957  energy(sigma->0) =    -1640.35179558
```

It started from PET-MAD's structure, slightly shaken. In 8 steps F fell by 4.53 eV, E0 ended at −1640.3518 eV, and the largest force ended at 1.020 eV/Å. The relaxation hadn't ended, with about 0.18 eV still to gain, so the energy is an upper bound. The cell's moment is 24.86 μB, against 31.46 without the defect. The relaxation took 390 min of wall time on 60 CPU cores.

Its atoms are O 1 to 71, Cl 72 to 77, V 78 to 95 and Sn 96 to 125. These are the relaxed atoms nearest to the defect, and any others that moved far, with the moments that VASP found in their spheres.

| Atom | From the defect (Å) | Offset x, y, z (Å) | Moved (Å) | Moment (μB) |
|---|---|---|---|---|
| Sn104 | 2.11 | 0.57 −1.50 1.37 | 0.03 | 0.11 |
| Sn110 | 2.25 | −1.21 1.16 1.49 | 0.16 | 0.05 |
| Sn113 | 2.39 | 2.01 1.30 −0.14 | 0.26 | 0.00 |
| O58 | 2.52 | 0.65 2.13 1.19 | 0.18 | 0.03 |
| O47 | 2.61 | 2.30 −0.30 1.20 | 0.09 | 0.08 |
| O51 | 2.62 | 0.40 0.26 −2.58 | 0.16 | 0.01 |
| O49 | 2.71 | −0.73 −0.46 2.57 | 0.07 | 0.09 |
| Sn118 | 2.99 | −1.39 −0.87 −2.50 | 0.13 | 0.00 |
| Cl74 | 3.04 | −3.01 −0.16 0.43 | 0.11 | 0.01 |
| Cl73 | 3.11 | −1.38 −2.76 0.42 | 0.06 | 0.02 |
| O28 | 3.14 | −1.67 2.66 0.15 | 0.06 | −0.01 |
| O4 | 3.17 | 1.80 −2.61 0.09 | 0.01 | 0.08 |
| O57 | 3.20 | 1.13 2.66 −1.36 | 0.03 | −0.01 |
| O46 | 3.21 | 2.92 −0.08 −1.34 | 0.08 | 0.03 |

On the way, 2 of the magnetic ions' moments turned over, so this energy also has that change of spin order in it.

E_defect − E_perfect = −1640.3518 − (−1650.5676) = 10.216 eV.

The error bar lacks the part for the sampling of k, which wasn't measured. The error bar is √(0.000² + 0.551²), which is rounded to 0.55 eV.

Against the pure elements, E_f = 10.216 + (−5.676) = 4.54 ± 0.55 eV. It becomes 4.54 + (−2.91) = 1.63 eV when fixed by the rival phases.

#### The O interstitial, from void 6

##### Charge 0

VASP printed this energy after each step of the relaxation, in eV, and then these last iterations.

```
   1 F= -.16569735E+04 E0= -.16569465E+04  d E =-.539703E-01  mag=    31.7196
   1 F= -.16577476E+04 E0= -.16577197E+04  d E =-.165775E+04  mag=    27.7135
   2 F= -.16580734E+04 E0= -.16580468E+04  d E =-.165807E+04  mag=    27.7326
   3 F= -.16580194E+04 E0= -.16579914E+04  d E =-.165802E+04  mag=    27.7460
   4 F= -.16581448E+04 E0= -.16581173E+04  d E =-.165814E+04  mag=    27.7440
   5 F= -.16581210E+04 E0= -.16580941E+04  d E =-.165812E+04  mag=    27.7454
   6 F= -.16581590E+04 E0= -.16581326E+04  d E =-.165816E+04  mag=    27.7377
   7 F= -.16581649E+04 E0= -.16581388E+04  d E =-.165816E+04  mag=    27.7382
   8 F= -.16581743E+04 E0= -.16581481E+04  d E =-.165817E+04  mag=    27.7362
   9 F= -.16581748E+04 E0= -.16581488E+04  d E =-.165817E+04  mag=    27.7364
  10 F= -.16581769E+04 E0= -.16581513E+04  d E =-.165818E+04  mag=    27.7346
  11 F= -.16581775E+04 E0= -.16581521E+04  d E =-.165818E+04  mag=    27.7255
  12 F= -.16581785E+04 E0= -.16581531E+04  d E =-.165818E+04  mag=    27.7252
  13 F= -.16581788E+04 E0= -.16581536E+04  d E =-.165818E+04  mag=    27.7262
  14 F= -.16581794E+04 E0= -.16581543E+04  d E =-.165818E+04  mag=    27.7243
   1 F= -.16581793E+04 E0= -.16581544E+04  d E =-.498600E-01  mag=    27.7209

       N       E                     dE             d eps       ncg     rms          rms(c)
...
DAV:   2    -0.165826614341E+04    0.27712E-01   -0.56473E-01 24420   0.185E+00    0.189E+00
DAV:   3    -0.165819881226E+04    0.67331E-01   -0.59305E-02 30825   0.109E+00    0.109E+00
DAV:   4    -0.165817981607E+04    0.18996E-01   -0.10034E-01 28995   0.944E-01    0.561E-01
DAV:   5    -0.165817990274E+04   -0.86671E-04   -0.30574E-02 26925   0.529E-01    0.418E-01
DAV:   6    -0.165817931986E+04    0.58289E-03   -0.13574E-02 26565   0.279E-01    0.211E-01
DAV:   7    -0.165817932418E+04   -0.43236E-05   -0.25004E-03 22905   0.122E-01
   1 F= -.16581793E+04 E0= -.16581544E+04  d E =-.498600E-01  mag=    27.7209

  free  energy   TOTEN  =     -1658.17932418 eV
  energy  without entropy=    -1658.12946415  energy(sigma->0) =    -1658.15439417
```

It started from PET-MAD's structure, slightly shaken. In 16 steps F fell by 1.21 eV, E0 ended at −1658.1544 eV, and the largest force ended at 0.108 eV/Å. The cell's moment is 27.72 μB, against 31.46 without the defect. The relaxation and the second sampling of k took 353 min of wall time on 60 CPU cores.

Its atoms are O 1 to 73, Cl 74 to 79, V 80 to 97 and Sn 98 to 127. These are the relaxed atoms nearest to the defect, and any others that moved far, with the moments that VASP found in their spheres.

| Atom | From the defect (Å) | Offset x, y, z (Å) | Moved (Å) | Moment (μB) |
|---|---|---|---|---|
| O73 (the defect's) | 0.00 | 0.00 0.00 0.00 |  | 0.00 |
| Sn126 | 1.94 | 1.51 −1.11 −0.46 | 0.25 | −0.02 |
| Sn117 | 1.94 | −0.42 1.83 −0.47 | 0.25 | −0.02 |
| Cl77 | 2.85 | −0.61 −0.40 2.75 | 0.37 | 0.00 |
| O44 | 2.92 | −1.81 −1.19 −1.96 | 0.06 | −0.02 |
| O62 | 3.02 | 1.05 −1.22 −2.56 | 0.08 | 0.00 |
| O38 | 3.02 | −0.70 1.44 −2.57 | 0.07 | 0.00 |
| O64 | 3.08 | 2.52 −0.24 1.76 | 0.23 | 0.01 |
| O40 | 3.09 | 0.79 2.41 1.76 | 0.22 | −0.03 |
| O39 | 3.15 | 1.34 2.70 −0.93 | 0.04 | −0.01 |
| O63 | 3.16 | 3.02 0.15 −0.92 | 0.05 | −0.01 |
| O58 | 3.16 | −3.12 −0.15 0.50 | 0.01 | −0.01 |
| O46 | 3.16 | −1.38 −2.81 0.50 | 0.01 | −0.01 |
| Sn115 | 3.45 | −2.50 −1.64 1.72 | 0.05 | 0.02 |
| V91 | 3.54 | 1.45 0.95 3.09 | 0.35 | 1.89 |

On the way, 1 of the magnetic ions' moments turned over, so this energy also has that change of spin order in it.

E_defect − E_perfect = −1658.1544 − (−1650.5676) = −7.587 eV.

With the second sampling of k the same atoms gave this.

```
   1 F= -.16580147E+04 E0= -.16579868E+04  d E =-.557317E-01  mag=    27.8962
```

There the difference is −1657.9868 − (−1650.5438) = −7.443 eV, which is the one used, as that mesh is denser. The error bar is √(0.144² + 0.002²), which is rounded to 0.15 eV.

Against the pure elements, E_f = −7.443 − (−5.676) = −1.77 ± 0.15 eV. It becomes −1.77 − (−2.91) = 1.14 eV when fixed by the rival phases.

#### The O-on-Cl antisite, on site Cl2

##### Charge 0

VASP printed this energy after each step of the relaxation, in eV, and then these last iterations.

```
   1 F= -.16477884E+04 E0= -.16477427E+04  d E =-.915593E-01  mag=    29.5509
   1 F= -.16495702E+04 E0= -.16495327E+04  d E =-.164957E+04  mag=    28.4963
   2 F= -.16499769E+04 E0= -.16499399E+04  d E =-.164998E+04  mag=    28.5594
   3 F= -.16503183E+04 E0= -.16502808E+04  d E =-.165032E+04  mag=    28.5230
   4 F= -.16504046E+04 E0= -.16503671E+04  d E =-.165040E+04  mag=    28.4952
   5 F= -.16504471E+04 E0= -.16504097E+04  d E =-.165045E+04  mag=    28.5070
   6 F= -.16504863E+04 E0= -.16504491E+04  d E =-.165049E+04  mag=    28.5269
   7 F= -.16504984E+04 E0= -.16504612E+04  d E =-.165050E+04  mag=    28.5158
   8 F= -.16505116E+04 E0= -.16504743E+04  d E =-.165051E+04  mag=    28.5074
   9 F= -.16505157E+04 E0= -.16504785E+04  d E =-.165052E+04  mag=    28.5180
  10 F= -.16505253E+04 E0= -.16504882E+04  d E =-.165053E+04  mag=    28.5189
   1 F= -.16505296E+04 E0= -.16504919E+04  d E =-.754801E-01  mag=    30.5869

       N       E                     dE             d eps       ncg     rms          rms(c)
...
DAV:  26    -0.165052703116E+04   -0.36204E-03   -0.97990E-04 17100   0.941E-02    0.273E-01
DAV:  27    -0.165052769463E+04   -0.66348E-03   -0.17166E-03 21195   0.100E-01    0.229E-01
DAV:  28    -0.165052843645E+04   -0.74182E-03   -0.92835E-04 17220   0.712E-02    0.202E-01
DAV:  29    -0.165052893227E+04   -0.49582E-03   -0.52741E-04 14445   0.593E-02    0.167E-01
DAV:  30    -0.165052942572E+04   -0.49345E-03   -0.96908E-04 18030   0.594E-02    0.148E-01
DAV:  31    -0.165052959806E+04   -0.17234E-03   -0.22554E-04 12195   0.373E-02
   1 F= -.16505296E+04 E0= -.16504919E+04  d E =-.754801E-01  mag=    30.5869

  free  energy   TOTEN  =     -1650.52959806 eV
  energy  without entropy=    -1650.45411796  energy(sigma->0) =    -1650.49185801
```

It started from PET-MAD's structure, slightly shaken. In 12 steps F fell by 2.74 eV, E0 ended at −1650.4919 eV, and the largest force ended at 0.161 eV/Å. The cell's moment is 30.58 μB, against 31.46 without the defect. The relaxation took 390 min of wall time on 60 CPU cores.

Its atoms are O 1 to 73, Cl 74 to 78, V 79 to 96 and Sn 97 to 126. These are the relaxed atoms nearest to the defect, and any others that moved far, with the moments that VASP found in their spheres.

| Atom | From the defect (Å) | Offset x, y, z (Å) | Moved (Å) | Moment (μB) |
|---|---|---|---|---|
| O73 (the defect's) | 0.00 | 0.00 0.00 0.00 | 0.20 | −0.13 |
| V83 | 1.75 | −1.43 −0.90 −0.45 | 0.55 | 1.15 |
| Sn120 | 2.28 | 1.82 1.17 0.69 | 0.45 | 0.02 |
| O35 | 2.79 | −2.67 0.11 0.78 | 0.13 | −0.01 |
| O59 | 2.87 | −1.07 −2.54 0.82 | 0.15 | −0.01 |
| O58 | 2.90 | −0.67 −2.20 −1.77 | 0.10 | −0.01 |
| O34 | 2.98 | −2.32 0.21 −1.86 | 0.16 | −0.06 |
| Cl78 | 3.07 | −1.50 2.68 −0.03 | 0.06 | −0.01 |
| Cl77 | 3.09 | 1.92 −2.41 0.07 | 0.06 | 0.00 |
| O37 | 3.19 | 2.44 −0.21 2.04 | 0.10 | −0.01 |
| O16 | 3.22 | 1.46 2.82 −0.53 | 0.14 | 0.01 |
| O13 | 3.24 | 0.83 2.35 2.07 | 0.13 | −0.01 |
| O40 | 3.28 | 3.25 0.20 −0.45 | 0.15 | −0.04 |
| Sn107 | 3.38 | −1.81 0.69 2.77 | 0.11 | −0.03 |

E_defect − E_perfect = −1650.4919 − (−1650.5676) = 0.076 eV.

The error bar lacks the part for the sampling of k, which wasn't measured. The error bar is √(0.000² + 0.018²), which is rounded to 0.02 eV.

Against the pure elements, E_f = 0.076 + (−5.951) − (−5.676) = −0.20 ± 0.02 eV. It becomes −0.20 + (−1.51) − (−2.91) = 1.19 eV when fixed by the rival phases.

### All the formation energies

| Defect | fixed by the rival phases (eV) | Error bar (eV) |
|---|---|---|
| V vacancy | 3.76 | 0.48 |
| V interstitial | 0.40 | 0.27 |
| V-on-Sn antisite | 0.77 | 0.01 |
| Sn vacancy | 4.41 | 0.30 |
| Sn interstitial | 1.32 | 0.08 |
| Sn-on-V antisite | −0.09 | 0.25 |
| Cl interstitial | 2.31 | 0.21 |
| Cl-on-O antisite | 1.75 | 0.29 |
| O vacancy | 1.63 | 0.55 |
| O interstitial | 1.14 | 0.15 |
| O-on-Cl antisite | 1.19 | 0.02 |

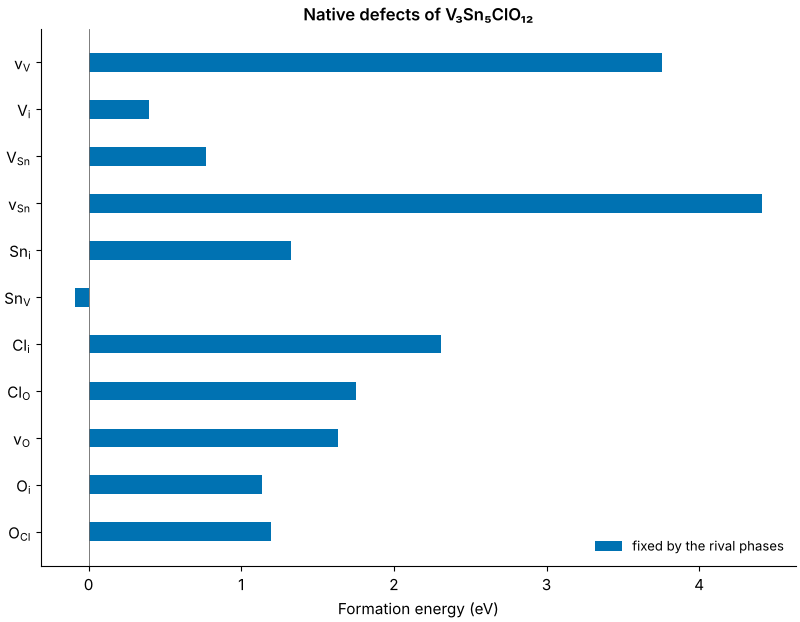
Each defect's formation energy at the chemical potentials that the neighbouring phases fix. A small v is a vacancy. A subscript i marks an interstitial. A pair of elements is an atom of the first on a site of the second.

### Disorder that keeps the composition

A set of defects that keeps the composition has an energy that depends on no chemical potential. Its members are far apart. In its error bar their changes with k add with their signs.

| Set | Defects | Their E_f against the pure elements (eV) | Sum (eV) | For each defect (eV) |
|---|---|---|---|---|
| V–Sn exchange | V-on-Sn antisite, Sn-on-V antisite | (−2.79) + (3.47) | 0.68 ± 0.25 | 0.34 |
| O Frenkel pair | O vacancy, O interstitial | (4.54) + (−1.77) | 2.77 ± 0.57 | 1.39 |
| Cl–O exchange | Cl-on-O antisite, O-on-Cl antisite | (3.15) + (−0.20) | 2.95 ± 0.30 | 1.47 |
| V Frenkel pair | V vacancy, V interstitial | (7.23) + (−3.08) | 4.15 ± 0.21 | 2.08 |
| Sn Frenkel pair | Sn vacancy, Sn interstitial | (4.32) + (1.41) | 5.73 ± 0.31 | 2.87 |

### Limits

The supercell has 126 atoms, and no larger one was tried. Each kind was calculated on one site, from one start. Clusters and impurities are left out, so the cheapest defect is only that among defects of single atoms. The diagrams, the sets and the equilibrium lack the Cl vacancy at 0, for which no run reached a usable energy. Of the 11 states that count, 2 hadn't finished relaxing. In 3 of the others the energy had nearly stopped falling, but a force of over 0.1 eV/Å was left. The Cl vacancy has no usable state. The error bars cover the k-points, and the unfinished relaxation, and leave out the cell's size, the functional and any lower minimum that no start found. The filling of the shells with U wasn't controlled, so part of an energy's change with k may be a change of filling. Spin–orbit coupling is left out. The balance between an ion's charges, and so the levels and chemical potentials, depends on U. Only one of the polymorph's orderings was used, and it stands for orderings with 93% of the weight at 300 K. The ions' moments start parallel. A Hubbard term is added, with U − J = 2.7 eV on the d shell of V (fitted so that the shell has HSE06's moment), in the crystal and in every phase that holds that element.
